# Simulated properties of Li20Zr2Ti, polymorph S5

Li20Zr2Ti is treated as an alloy, with no charges. A structure search gave the polymorphs and their orderings their names. “The learned potential” is the interatomic potential of that search. These logs supplement a report on the compound, whose other calculations supply the inputs that aren't derived here.

S5, an ordered state, as relaxed in r²SCAN+rVV10 with no U, in fractional coordinates:
P1; a 3.060, b 5.012, c 62.538, α 90.1, β 91.3, γ 90.0
Li 0.965 0.962 0.580
Li 0.006 0.962 0.666
Li 0.405 0.451 0.422
Li 0.129 0.934 0.926
Li 0.736 0.949 0.146
Li 0.486 0.959 0.623
Li 0.892 0.948 0.407
Li 0.549 0.471 0.768
Li 0.288 0.455 0.249
Li 0.724 0.444 0.118
Li 0.937 0.964 0.494
Li 0.450 0.467 0.509
Li 0.509 0.465 0.681
Li 0.028 0.470 0.724
Li 0.380 0.947 0.364
Li 0.833 0.951 0.321
Li 0.095 0.957 0.840
Li 0.112 0.440 0.899
Li 0.242 0.451 0.162
Li 0.779 0.956 0.233
Li 0.964 0.466 0.552
Li 0.992 0.460 0.638
Li 0.411 0.956 0.451
Li 0.636 0.435 0.943
Li 0.594 0.451 0.856
Li 0.482 0.461 0.595
Li 0.882 0.447 0.379
Li 0.558 0.967 0.796
Li 0.298 0.952 0.277
Li 0.217 0.943 0.102
Li 0.926 0.462 0.466
Li 0.448 0.967 0.537
Li 0.528 0.967 0.709
Li 0.050 0.972 0.753
Li 0.336 0.451 0.336
Li 0.806 0.452 0.292
Li 0.064 0.463 0.812
Li 0.611 0.944 0.883
Li 0.264 0.955 0.189
Li 0.767 0.456 0.205
Zr 0.176 0.940 0.019
Zr 0.159 0.438 0.988
Zr 0.201 0.441 0.071
Zr 0.653 0.937 0.973
Ti 0.695 0.941 0.059
Ti 0.682 0.440 0.032
Li has 12 neighbours at 3.00–3.31 Å; Zr has 10 or 12 neighbours at 2.91–3.25 Å (uncounted ones from 3.20); Ti has 10 or 12 neighbours at 2.91–3.14 Å (uncounted ones from 3.09, among them Li).

A calculation below may use another cell or other axes, or relax the structure again.

## Charges and bonding of Li20Zr2Ti in polymorph S5

It is one ordered structure, in space group P1.

Bader's analysis divides space at the surfaces across which the electron density has no gradient, so that each nucleus has a basin. The basins were found in the density of all electrons, rebuilt from the projector-augmented waves, with the weights of Yu and Trinkle in critic2. The smooth valence density was then added up in them, since a grid can't resolve the cusps at the nuclei.

The cell has 46 atoms, and these vectors in Å, which fix the axes x, y and z and all fractional coordinates: a₁ = (3.0596, 0.0011, -0.0026); a₂ = (0.0005, 5.0115, 0.0043); a₃ = (-1.4104, 0.0439, 62.5221). The density is that of r²SCAN+rVV10 in VASP at 600 eV, on an 11×7×1 mesh of k-points, and is tabulated on a grid of 54×90×1080 points.

```
       N       E                     dE             d eps       ncg     rms          rms(c)
DAV:   1    -0.525298130415E+03   -0.52530E+03   -0.42027E+02 19155   0.404E+01    0.826E+01
DAV:   2    -0.562632297936E+03   -0.37334E+02   -0.37501E+03 20880   0.243E+02    0.526E+01
DAV:   3    -0.323272203065E+03    0.23936E+03   -0.19325E+02 18255   0.257E+01    0.318E+01
DAV:   4    -0.295495013842E+03    0.27777E+02   -0.11074E+02 19245   0.227E+01    0.200E+01
DAV:   5    -0.288695796702E+03    0.67992E+01   -0.52774E+01 19605   0.141E+01    0.102E+01
DAV:   6    -0.289590176464E+03   -0.89438E+00   -0.16427E+01 20055   0.910E+00    0.888E+00
DAV:   7    -0.292548705749E+03   -0.29585E+01   -0.21696E+01 19110   0.193E+01    0.132E+01
DAV:   8    -0.290241410470E+03    0.23073E+01   -0.21782E+00 18360   0.438E+00    0.102E+01
DAV:   9    -0.288374487755E+03    0.18669E+01   -0.48310E+00 19575   0.813E+00    0.348E+00
DAV:  10    -0.288396532506E+03   -0.22045E-01   -0.11352E+00 19950   0.395E+00    0.226E+00
DAV:  11    -0.288356762975E+03    0.39770E-01   -0.28297E-01 19875   0.228E+00    0.125E+00
DAV:  12    -0.288349087671E+03    0.76753E-02   -0.12481E-01 17880   0.745E-01    0.836E-01
DAV:  13    -0.288342154768E+03    0.69329E-02   -0.10919E-01 19200   0.903E-01    0.457E-01
DAV:  14    -0.288339265361E+03    0.28894E-02   -0.20960E-02 18990   0.510E-01    0.444E-01
DAV:  15    -0.288336085988E+03    0.31794E-02   -0.12682E-02 19080   0.434E-01    0.133E-01
DAV:  16    -0.288336117330E+03   -0.31343E-04   -0.31605E-03 18660   0.240E-01    0.173E-01
DAV:  17    -0.288335747884E+03    0.36945E-03   -0.10083E-03 18030   0.134E-01    0.583E-02
DAV:  18    -0.288335748560E+03   -0.67637E-06   -0.29690E-04 17520   0.718E-02    0.124E-02
DAV:  19    -0.288335759798E+03   -0.11238E-04   -0.20321E-05 12180   0.199E-02
   1 F= -.28833576E+03 E0= -.28827689E+03  d E =-.117738E+00
```

This is critic2's table, with the atoms in order of atomic number. Volumes are in bohr³, each of 0.14818 Å³. The last column has the valence electrons in each basin, and the columns cp, ncp and mult, which label the sites, aren't used. Nor are Pop and Lap, the sums of the whole density and its Laplacian, which the cusps spoil.

```
* Integrated atomic properties
# Integrable properties 1 to 4
# Id   cp   ncp   Name  Z   mult     Volume            Pop             Lap          electrons
  1    1    1      Li   3   --   3.44820532E+01  2.18379056E+00 -3.04692123E-03  2.18379145E+00
  2    2    2      Li   3   --   3.45235691E+01  2.18320302E+00 -5.80941792E-03  2.18365168E+00
  3    3    3      Li   3   --   3.47747153E+01  2.18354332E+00 -5.77911084E-02  2.18363424E+00
  4    4    4      Li   3   --   3.31157673E+01  2.18212509E+00 -3.11261348E-02  2.17971314E+00
  5    5    5      Li   3   --   3.53858050E+01  2.18566525E+00 -2.66913500E-03  2.18606273E+00
  6    6    6      Li   3   --   3.44846995E+01  2.18344411E+00 -1.83955702E-03  2.18368580E+00
  7    7    7      Li   3   --   3.47491709E+01  2.18323736E+00 -1.09514242E-03  2.18346808E+00
  8    8    8      Li   3   --   3.47698834E+01  2.18240014E+00  1.42751294E-02  2.18292257E+00
  9    9    9      Li   3   --   3.48267993E+01  2.18254165E+00 -4.25824876E-03  2.18298026E+00
  10   10   10     Li   3   --   3.33214514E+01  2.17965798E+00  6.41801354E-02  2.17958421E+00
  11   11   11     Li   3   --   3.46387213E+01  2.18241721E+00 -8.42247892E-04  2.18288930E+00
  12   12   12     Li   3   --   3.45825196E+01  2.18372131E+00 -3.45794021E-03  2.18357105E+00
  13   13   13     Li   3   --   3.45723918E+01  2.18263219E+00  1.17687203E-02  2.18316407E+00
  14   14   14     Li   3   --   3.46938956E+01  2.18261599E+00 -1.41637596E-02  2.18304532E+00
  15   15   15     Li   3   --   3.46355365E+01  2.18316387E+00  4.93357394E-04  2.18359241E+00
  16   16   16     Li   3   --   3.46826265E+01  2.18344208E+00 -4.60390400E-03  2.18338774E+00
  17   17   17     Li   3   --   3.47693170E+01  2.18393415E+00  4.05713278E-03  2.18369872E+00
  18   18   18     Li   3   --   3.51801134E+01  2.18562009E+00 -4.42439384E-02  2.18585323E+00
  19   19   19     Li   3   --   3.47929579E+01  2.18453386E+00  2.69372530E-02  2.18473525E+00
  20   20   20     Li   3   --   3.48767497E+01  2.18308041E+00  4.51493823E-04  2.18304181E+00
  21   21   21     Li   3   --   3.44773252E+01  2.18544995E+00 -5.01714193E-03  2.18422461E+00
  22   22   22     Li   3   --   3.45122640E+01  2.18314773E+00 -1.27639738E-02  2.18356557E+00
  23   23   23     Li   3   --   3.47502087E+01  2.18367512E+00 -2.64586905E-03  2.18372279E+00
  24   24   24     Li   3   --   3.09397651E+01  2.17099165E+00 -1.40583817E-02  2.17062676E+00
  25   25   25     Li   3   --   3.47206080E+01  2.18321457E+00 -2.10706594E-02  2.18292752E+00
  26   26   26     Li   3   --   3.44525562E+01  2.18336111E+00 -6.88898600E-03  2.18374170E+00
  27   27   27     Li   3   --   3.47027855E+01  2.18311404E+00 -4.47016482E-03  2.18344157E+00
  28   28   28     Li   3   --   3.47430289E+01  2.18420778E+00 -1.20821618E-02  2.18342791E+00
  29   29   29     Li   3   --   3.49423722E+01  2.18344277E+00 -9.25431683E-03  2.18298606E+00
  30   30   30     Li   3   --   3.10818080E+01  2.17092429E+00 -1.45868652E-02  2.17075887E+00
  31   31   31     Li   3   --   3.46509622E+01  2.18360005E+00 -1.00629397E-02  2.18351117E+00
  32   32   32     Li   3   --   3.45348793E+01  2.18290742E+00 -1.48783620E-03  2.18303096E+00
  33   33   33     Li   3   --   3.46121539E+01  2.18331975E+00 -1.18723717E-03  2.18345304E+00
  34   34   34     Li   3   --   3.46966991E+01  2.18318950E+00 -9.22134227E-03  2.18333726E+00
  35   35   35     Li   3   --   3.46214054E+01  2.18332355E+00 -1.52538351E-02  2.18367916E+00
  36   36   36     Li   3   --   3.48693833E+01  2.18311629E+00  1.36567134E-02  2.18353515E+00
  37   37   37     Li   3   --   3.48236196E+01  2.18205824E+00  1.38287716E-02  2.18245920E+00
  38   38   38     Li   3   --   3.46954905E+01  2.18573659E+00 -5.45307349E-03  2.18556692E+00
  39   39   39     Li   3   --   3.47102035E+01  2.18323378E+00 -9.14495803E-04  2.18300141E+00
  40   40   40     Li   3   --   3.47367526E+01  2.18280982E+00  1.61887566E-02  2.18312191E+00
  41   41   41     Ti   22  --   1.50224500E+02  2.15775650E+01 -1.52798404E-01  1.21891654E+01
  42   42   42     Ti   22  --   1.11864257E+02  2.17226899E+01  1.14531137E-01  1.17297998E+01
  43   43   43     Zr   40  --   1.41006400E+02  3.82822059E+01  1.36082632E-01  1.17935109E+01
  44   44   44     Zr   40  --   1.78829007E+02  3.87441367E+01 -2.97080066E-02  1.22427645E+01
  45   45   45     Zr   40  --   3.00910990E+02  4.24262358E+01  1.82029808E-01  1.32636955E+01
  46   46   46     Zr   40  --   3.08651691E+02  3.99919217E+01 -2.92499161E-02  1.32777974E+01
  47    --   --    ??   --  --   4.14635641E+00  1.14773302E-01 -1.18266227E-01  1.14765406E-01
  48    --   --    ??   --  --   8.52782718E+01  6.54270032E-01  3.88294536E-02  6.54147450E-01
  49    --   --    ??   --  --   7.70555051E+01  5.91131817E-01  2.35996619E-03  5.91024669E-01
  50    --   --    ??   --  --   1.63535710E+01  1.22899663E-01  2.46735202E-02  1.22874994E-01
  51    --   --    ??   --  --   8.86117794E+01  6.75993775E-01 -4.30390656E-02  6.75904013E-01
  52    --   --    ??   --  --   2.12552507E+01  1.60349401E-01  8.37639166E-03  1.60329671E-01
  53    --   --    ??   --  --   7.60372897E+01  5.77990038E-01  2.58074342E-03  5.77913322E-01
  54    --   --    ??   --  --   4.44496393E+01  3.48230315E-01 -8.00370652E-05  3.48280089E-01
  55    --   --    ??   --  --   4.46012539E+01  3.49140623E-01  2.12581108E-03  3.49190132E-01
  56    --   --    ??   --  --   4.56658220E+01  3.56895579E-01  3.37585143E-04  3.56941019E-01
  57    --   --    ??   --  --   4.82822052E+01  3.76722646E-01  1.50272338E-03  3.76776907E-01
  58    --   --    ??   --  --   5.03762743E+01  3.93127233E-01  3.46186393E-03  3.93172741E-01
  59    --   --    ??   --  --   5.39741976E+01  4.20611665E-01 -3.41713166E-03  4.20672435E-01
  60    --   --    ??   --  --   4.49228976E+01  3.51223352E-01  6.32234430E-04  3.51271336E-01
  61    --   --    ??   --  --   4.86326987E+01  3.78904452E-01 -5.32721099E-04  3.78958386E-01
  62    --   --    ??   --  --   6.17047016E+01  4.79697955E-01  2.07548147E-03  4.79768378E-01
  63    --   --    ??   --  --   4.24541689E+01  3.28011824E-01  1.58669460E-04  3.27950223E-01
  64    --   --    ??   --  --   4.05734722E+00  3.17474229E-02  1.68055560E-03  3.17516543E-02
  65    --   --    ??   --  --   4.45764677E+01  3.48038595E-01  2.44456019E-03  3.48087744E-01
  66    --   --    ??   --  --   4.07368959E+01  3.13938368E-01 -1.30863174E-03  3.13880350E-01
  67    --   --    ??   --  --   4.37938002E+01  3.41858721E-01  4.80317892E-03  3.41905940E-01
  68    --   --    ??   --  --   7.73816709E+00  6.05420661E-02  7.59547941E-04  6.05493080E-02
  69    --   --    ??   --  --   4.22256448E+00  3.29946639E-02 -7.18362070E-05  3.29989631E-02
  70    --   --    ??   --  --   3.84052593E+00  2.99849767E-02  7.16292669E-03  2.99889326E-02
  71    --   --    ??   --  --   4.02664459E+01  3.14090973E-01  2.78031482E-04  3.14130888E-01
  72    --   --    ??   --  --   4.55065998E+01  3.54843716E-01  4.76780657E-04  3.54893761E-01
  73    --   --    ??   --  --   5.44667327E+00  4.24825667E-02  6.02215766E-03  4.24757254E-02
  74    --   --    ??   --  --   3.86101212E+01  3.01450230E-01  1.90816625E-03  3.01493221E-01
  75    --   --    ??   --  --   4.43104174E+01  3.45142900E-01  1.91032518E-03  3.45175012E-01
  76    --   --    ??   --  --   7.97088257E+00  6.20737214E-02  6.01251692E-03  6.20821159E-02
  77    --   --    ??   --  --   3.69167982E+01  2.87865834E-01  7.56983001E-04  2.87906760E-01
  78    --   --    ??   --  --   4.40816650E+01  3.42744808E-01 -2.32993970E-04  3.42777604E-01
  79    --   --    ??   --  --   1.25649621E+01  9.76909013E-02  8.78882939E-04  9.76941213E-02
  80    --   --    ??   --  --   3.87083416E+00  3.01210362E-02  8.89535194E-05  3.01236763E-02
  81    --   --    ??   --  --   5.00463427E+00  3.88159692E-02  1.49013946E-03  3.88211237E-02
  82    --   --    ??   --  --   4.51016079E+01  3.49962776E-01  6.71969887E-04  3.49986753E-01
  83    --   --    ??   --  --   4.37529088E+01  3.38513869E-01  7.88487233E-04  3.38519625E-01
  84    --   --    ??   --  --   5.61163324E+01  4.35893480E-01  5.55496069E-03  4.35950710E-01
  85    --   --    ??   --  --   9.32452069E+00  7.24594428E-02  2.02416159E-03  7.24672212E-02
  86    --   --    ??   --  --   4.99731849E-01  3.88323072E-03 -6.39994577E-06  3.88255994E-03
  87    --   --    ??   --  --   4.21756703E+01  3.27755068E-01 -1.09465835E-03  3.27790073E-01
  88    --   --    ??   --  --   3.83534114E+00  2.98606175E-02 -2.12363704E-05  2.98646420E-02
  89    --   --    ??   --  --   6.91018941E+00  5.27958229E-02  4.37427531E-03  5.27842221E-02
  90    --   --    ??   --  --   4.06884866E+01  3.15589893E-01 -6.62432596E-04  3.15626360E-01
  91    --   --    ??   --  --   4.18761629E+01  3.25211988E-01 -1.05064068E-03  3.25246908E-01
  92    --   --    ??   --  --   4.31861166E+01  3.33577976E-01  1.72132525E-03  3.33583416E-01
  93    --   --    ??   --  --   1.37635449E+00  1.07063160E-02 -5.66369941E-05  1.07045898E-02
  94    --   --    ??   --  --   3.93499003E+01  3.04128382E-01  6.82904395E-04  3.04172827E-01
  95    --   --    ??   --  --   5.09442155E+01  3.92921011E-01  1.72343609E-02  3.92899447E-01
  96    --   --    ??   --  --   3.54781932E+00  2.75243529E-02 -5.60797384E-03  2.75271601E-02
  97    --   --    ??   --  --   4.34357703E+01  3.36266615E-01  7.05604478E-03  3.36289496E-01
  98    --   --    ??   --  --   8.22694281E+00  6.37261386E-02  1.75026696E-05  6.37349492E-02
  99    --   --    ??   --  --   4.74216514E+01  3.66718175E-01  4.64683440E-03  3.66767875E-01
  100   --   --    ??   --  --   4.49293735E+01  3.47447814E-01  5.09752464E-03  3.47465867E-01
  101   --   --    ??   --  --   7.13328705E+00  5.53419201E-02  1.05783320E-02  5.53487824E-02
  102   --   --    ??   --  --   4.59741648E+01  3.55709103E-01  2.76159771E-03  3.55759037E-01
  103   --   --    ??   --  --   4.37170556E+01  3.37937333E-01  4.06391690E-04  3.37954525E-01
  104   --   --    ??   --  --   3.52377154E+01  2.72603166E-01  5.71211928E-04  2.72633115E-01
  105   --   --    ??   --  --   3.44677787E+01  2.66877363E-01  1.18183230E-02  2.66915022E-01
  106   --   --    ??   --  --   4.06824415E+00  3.14641976E-02  3.96888881E-03  3.14663435E-02
  107   --   --    ??   --  --   4.82820192E+01  3.71487956E-01  2.03927446E-03  3.71495250E-01
  108   --   --    ??   --  --   4.27893113E+01  3.31119034E-01  2.07046192E-03  3.31098844E-01
  109   --   --    ??   --  --   3.78892166E+01  2.93092684E-01 -5.00867448E-04  2.93131048E-01
  110   --   --    ??   --  --   8.43822954E+00  6.50615037E-02  1.79370803E-03  6.50595164E-02
  111   --   --    ??   --  --   4.10299193E+01  3.16838732E-01 -7.36976809E-03  3.16874085E-01
  112   --   --    ??   --  --   4.35961893E+01  3.33485325E-01 -2.44471513E-02  3.33434938E-01
  113   --   --    ??   --  --   1.00376809E+01  7.73815091E-02 -3.18233369E-04  7.73833444E-02
  114   --   --    ??   --  --   4.29280679E+01  3.30509638E-01  6.49865443E-04  3.30516101E-01
  115   --   --    ??   --  --   4.79026900E+01  3.68736837E-01  2.64453128E-03  3.68722705E-01
  116   --   --    ??   --  --   7.55532055E+00  5.84645800E-02  2.85836554E-02  5.84722266E-02
  117   --   --    ??   --  --   3.38338704E+01  2.61557155E-01 -1.30529154E-04  2.61595571E-01
  118   --   --    ??   --  --   4.20026470E+01  3.23997288E-01 -8.30641459E-03  3.23977998E-01
  119   --   --    ??   --  --   1.05277552E+01  8.23444402E-02  6.37768923E-04  8.23570369E-02
  120   --   --    ??   --  --   4.10099069E+00  3.16933925E-02  1.49947059E-03  3.16951222E-02
  121   --   --    ??   --  --   7.72166957E+00  5.96583576E-02  6.40543430E-04  5.96664117E-02
  122   --   --    ??   --  --   3.93062556E+00  3.04111410E-02 -9.59090199E-03  3.04147945E-02
  123   --   --    ??   --  --   3.63565905E+01  2.79858363E-01 -5.14396360E-04  2.79899465E-01
  124   --   --    ??   --  --   3.55371247E+01  2.74577793E-01 -2.60497253E-03  2.74615009E-01
  125   --   --    ??   --  --   4.00051797E+01  3.08300005E-01 -7.44437805E-04  3.08342281E-01
  126   --   --    ??   --  --   4.20419835E+01  3.24328131E-01  7.61159862E-04  3.24371747E-01
  127   --   --    ??   --  --   2.75752905E+00  2.16274162E-02 -2.08920023E-05  2.16307633E-02
  128   --   --    ??   --  --   7.81293532E+00  6.02204636E-02 -2.37478511E-03  6.02180155E-02
  129   --   --    ??   --  --   4.31229707E+01  3.32076856E-01  9.40525761E-04  3.32065422E-01
  130   --   --    ??   --  --   2.80936794E-01  2.19592762E-03 -1.51174525E-05  2.19623552E-03
  131   --   --    ??   --  --   4.30548810E+01  3.31454253E-01 -9.95736844E-03  3.31464086E-01
  132   --   --    ??   --  --   3.97850985E+01  3.03009859E-01  1.90897480E-04  3.02963994E-01
  133   --   --    ??   --  --   2.55858865E-01  1.99969809E-03  5.22796655E-06  1.99997831E-03
  134   --   --    ??   --  --   3.03059601E+00  2.37276958E-02 -2.93030663E-05  2.37312761E-02
  135   --   --    ??   --  --   3.99419055E+01  3.07317742E-01 -6.69509032E-04  3.07362087E-01
  136   --   --    ??   --  --   3.51945691E+00  2.71559291E-02 -9.48956796E-04  2.71595627E-02
  137   --   --    ??   --  --   4.10067283E+01  3.14796108E-01  7.78929454E-04  3.14778350E-01
  138   --   --    ??   --  --   3.92259485E+01  3.01872639E-01  5.78805030E-04  3.01859933E-01
  139   --   --    ??   --  --   6.33455233E+00  4.93605088E-02 -3.01146685E-04  4.93677099E-02
  140   --   --    ??   --  --   4.14207139E+01  3.19108080E-01 -1.44941838E-04  3.19088929E-01
  141   --   --    ??   --  --   9.76633266E+00  7.61395278E-02  4.77801514E-03  7.61512055E-02
  142   --   --    ??   --  --   4.48255160E+01  3.44285632E-01 -1.49093529E-02  3.44279049E-01
  143   --   --    ??   --  --   1.34004691E+01  1.04322589E-01  3.76941750E-04  1.04337141E-01
  144   --   --    ??   --  --   3.50601210E+00  2.69970347E-02 -3.04649583E-03  2.69960956E-02
  145   --   --    ??   --  --   4.30693010E+00  3.36652971E-02 -3.65440869E-05  3.36703070E-02
  146   --   --    ??   --  --   5.57090666E+00  4.33922047E-02  7.32411732E-04  4.33976015E-02
  147   --   --    ??   --  --   7.50118094E+00  5.77913598E-02  1.19659680E-02  5.77990435E-02
  148   --   --    ??   --  --   7.46712939E+00  5.74348638E-02 -5.63254907E-04  5.74370442E-02
  149   --   --    ??   --  --   3.48220283E+01  2.68299263E-01  1.49482317E-04  2.68283511E-01
  150   --   --    ??   --  --   3.70954517E+01  2.85258740E-01 -1.28028733E-05  2.85266641E-01
  151   --   --    ??   --  --   2.48470188E+00  1.92863464E-02  1.01056746E-03  1.92886068E-02
  152   --   --    ??   --  --   3.58565760E+00  2.80394444E-02 -1.15273499E-04  2.80436391E-02
  153   --   --    ??   --  --   2.61739009E-01  2.04145326E-03 -4.13251823E-05  2.04170103E-03
  154   --   --    ??   --  --   7.88274809E+00  6.06728749E-02 -3.82543036E-03  6.06716587E-02
  155   --   --    ??   --  --   7.31371432E+00  5.68917924E-02  1.52228877E-03  5.69002425E-02
  156   --   --    ??   --  --   3.91046204E+00  3.03173626E-02  3.34430880E-04  3.03215202E-02
  157   --   --    ??   --  --   6.99460413E+00  5.37909188E-02 -6.04183439E-04  5.37985158E-02
  158   --   --    ??   --  --   3.80738520E+01  2.92055191E-01  1.39027507E-03  2.92044469E-01
  159   --   --    ??   --  --   2.93775571E+00  2.29831050E-02 -6.75146957E-07  2.29865657E-02
  160   --   --    ??   --  --   4.10552351E+00  3.13799088E-02 -9.72917098E-03  3.13748625E-02
  161   --   --    ??   --  --   1.47762791E-01  1.14901516E-03 -7.53751795E-06  1.14883829E-03
  162   --   --    ??   --  --   3.50808551E+00  2.74272277E-02 -3.42576106E-05  2.74314382E-02
  163   --   --    ??   --  --   3.20841542E+00  2.47471597E-02 -5.27826077E-03  2.47465361E-02
  164   --   --    ??   --  --   2.14346281E+01  1.64922594E-01  7.57626031E-04  1.64946515E-01
  165   --   --    ??   --  --   1.44174167E+01  1.12303810E-01  9.38176040E-05  1.12318662E-01
  166   --   --    ??   --  --   1.20052230E+00  9.28653162E-03  3.98490001E-04  9.28771581E-03
  167   --   --    ??   --  --   5.88369293E+00  4.54030513E-02 -5.01578716E-03  4.53974971E-02
  168   --   --    ??   --  --   1.44537114E+01  1.12027568E-01  1.09145085E-03  1.12044949E-01
  169   --   --    ??   --  --   1.21314449E+00  9.40241458E-03  2.75789320E-04  9.40373700E-03
  170   --   --    ??   --  --   4.31519472E+01  3.31198033E-01  5.42656255E-03  3.31225790E-01
  171   --   --    ??   --  --   1.53600181E+01  1.19355017E-01 -9.93719101E-04  1.19373300E-01
  172   --   --    ??   --  --   3.55963384E+01  2.73197212E-01  2.59405131E-04  2.73236752E-01
  173   --   --    ??   --  --   7.24467593E+00  5.56342245E-02  1.10909991E-03  5.56390330E-02
  174   --   --    ??   --  --   4.17411865E+01  3.19947438E-01  5.99468345E-04  3.19941073E-01
  175   --   --    ??   --  --   4.48987021E+01  3.44205005E-01  1.48706822E-03  3.44229804E-01
  176   --   --    ??   --  --   1.29018849E+01  1.00133615E-01  4.21789041E-04  1.00141930E-01
  177   --   --    ??   --  --   1.28827413E+00  9.96169342E-03 -5.07247808E-05  9.96312052E-03
  178   --   --    ??   --  --   4.39060567E+00  3.41891895E-02  5.81243094E-04  3.41942600E-02
  179   --   --    ??   --  --   3.91103026E+01  2.99555688E-01 -5.06577492E-04  2.99580835E-01
  180   --   --    ??   --  --   7.46239326E+00  5.71995425E-02 -2.23745826E-02  5.72037539E-02
  181   --   --    ??   --  --   1.12532936E+00  8.69990177E-03 -6.19463372E-04  8.70114034E-03
  182   --   --    ??   --  --   5.14861705E-01  3.99920320E-03 -1.75538544E-05  3.99952166E-03
  183   --   --    ??   --  --   1.11721329E+00  8.63084873E-03  8.09124807E-04  8.63204823E-03
  184   --   --    ??   --  --   1.21459675E-01  9.42154705E-04 -6.50336968E-07  9.42013817E-04
  185   --   --    ??   --  --   4.84082099E-01  3.75921753E-03 -6.70361591E-06  3.75951454E-03
  186   --   --    ??   --  --   4.29933817E+01  3.28951842E-01  2.21438545E-03  3.28963729E-01
  187   --   --    ??   --  --   1.54381730E+00  1.18769627E-02 -2.04250243E-04  1.18785783E-02
  188   --   --    ??   --  --   4.15291526E+00  3.22149247E-02  8.03029424E-04  3.22196432E-02
  189   --   --    ??   --  --   4.11374697E+00  3.14642230E-02  4.70077056E-03  3.14640495E-02
  190   --   --    ??   --  --   1.78105535E+00  1.36649916E-02 -9.38585380E-04  1.36655037E-02
  191   --   --    ??   --  --   1.47525372E+00  1.13876601E-02  1.16911617E-03  1.13889981E-02
  192   --   --    ??   --  --   6.58365123E+00  5.10185153E-02  6.34103038E-03  5.10254334E-02
  193   --   --    ??   --  --   3.39068644E+00  2.64031700E-02 -1.08319211E-05  2.64071307E-02
  194   --   --    ??   --  --   3.89908607E+01  2.97881635E-01  2.71334847E-03  2.97902966E-01
  195   --   --    ??   --  --   1.02832934E+00  7.92891047E-03 -2.36765669E-04  7.92987909E-03
  196   --   --    ??   --  --   1.62885511E+00  1.25172254E-02 -1.44848262E-03  1.25151529E-02
  197   --   --    ??   --  --   9.21549538E-01  7.08486687E-03  1.70261603E-04  7.08458788E-03
  198   --   --    ??   --  --   2.39865146E+00  1.86238108E-02 -1.21907833E-05  1.86261690E-02
  199   --   --    ??   --  --   3.89617915E+01  2.97383997E-01  4.13312499E-04  2.97395707E-01
  200   --   --    ??   --  --   4.21684277E+00  3.26782305E-02 -5.81965286E-05  3.26822401E-02
  201   --   --    ??   --  --   2.66637178E-01  2.05874931E-03 -2.22705059E-05  2.05864183E-03
  202   --   --    ??   --  --   1.43236932E+00  1.09689121E-02  7.42737360E-04  1.09699240E-02
  203   --   --    ??   --  --   1.90495020E-01  1.47385138E-03 -7.17737218E-06  1.47406273E-03
  204   --   --    ??   --  --   1.33554921E+00  1.02795180E-02 -1.79133842E-03  1.02808159E-02
  205   --   --    ??   --  --   7.90696684E+00  6.10965258E-02 -4.48368105E-03  6.11018877E-02
  206   --   --    ??   --  --   2.95394735E+00  2.28952680E-02 -8.91946230E-06  2.28972911E-02
  207   --   --    ??   --  --   3.78548457E+00  2.93258456E-02  1.28632340E-03  2.93294203E-02
  208   --   --    ??   --  --   1.30332232E+01  1.00486171E-01  2.09524750E-02  1.00485324E-01
  209   --   --    ??   --  --   3.35882432E+00  2.59347897E-02  2.10909141E-03  2.59378980E-02
  210   --   --    ??   --  --   1.43743208E+01  1.10995727E-01  2.73086961E-03  1.10994288E-01
  211   --   --    ??   --  --   7.00742371E+00  5.39697687E-02 -5.44945820E-05  5.39779012E-02
  212   --   --    ??   --  --   1.29420364E+01  9.96993298E-02  1.04238349E-02  9.97099993E-02
  213   --   --    ??   --  --   2.26671671E-01  1.74993677E-03  2.46661479E-05  1.75018139E-03
  214   --   --    ??   --  --   1.46101361E+00  1.11900510E-02 -3.48868817E-04  1.11916070E-02
  215   --   --    ??   --  --   1.91099563E-01  1.47474402E-03 -1.77113671E-06  1.47494962E-03
  216   --   --    ??   --  --   6.21950406E-01  4.78069680E-03  1.66711900E-04  4.78105164E-03
  217   --   --    ??   --  --   3.96624297E+00  3.02482748E-02  2.63888756E-03  3.02494506E-02
  218   --   --    ??   --  --   7.05172182E+00  5.42277627E-02  5.52697702E-04  5.42364070E-02
  219   --   --    ??   --  --   1.21406189E+01  9.35216531E-02 -2.22613401E-03  9.35248953E-02
  220   --   --    ??   --  --   1.33366900E+01  1.02536536E-01  8.92468223E-03  1.02530593E-01
  221   --   --    ??   --  --   1.47601209E+00  1.12646089E-02  1.99853229E-03  1.12660291E-02
  222   --   --    ??   --  --   1.72865841E+00  1.31804597E-02  1.82952723E-02  1.31803223E-02
  223   --   --    ??   --  --   2.25602080E-01  1.73721970E-03 -9.97135907E-06  1.73744278E-03
  224   --   --    ??   --  --   1.91519572E+00  1.46520052E-02  9.63821309E-04  1.46516476E-02
  225   --   --    ??   --  --   4.30643978E+00  3.31472578E-02 -7.38700770E-07  3.31524828E-02
  226   --   --    ??   --  --   8.61768505E+00  6.61078736E-02  9.93180236E-03  6.61182258E-02
  227   --   --    ??   --  --   1.61700088E+00  1.23558573E-02 -5.33037481E-04  1.23575110E-02
  228   --   --    ??   --  --   1.21298757E+01  9.33982637E-02 -6.61387439E-03  9.34109340E-02
  229   --   --    ??   --  --   1.17572407E-01  9.05081952E-04 -4.63361004E-06  9.04984906E-04
  230   --   --    ??   --  --   7.82311382E-01  5.97904975E-03 -3.94604636E-04  5.97993119E-03
  231   --   --    ??   --  --   1.37786260E+00  1.05088597E-02  4.52978058E-04  1.05076154E-02
  232   --   --    ??   --  --   1.52156278E-01  1.17150349E-03  6.16960652E-06  1.17139640E-03
  233   --   --    ??   --  --   1.54098493E-01  1.18700706E-03 -2.01035716E-06  1.18706108E-03
  234   --   --    ??   --  --   2.98931642E+00  2.30399666E-02  8.06026551E-06  2.30435735E-02
  235   --   --    ??   --  --   3.61664623E+00  2.77648888E-02 -1.32040673E-04  2.77692990E-02
  236   --   --    ??   --  --   3.62422670E+00  2.78186941E-02 -4.03287627E-04  2.78154562E-02
  237   --   --    ??   --  --   6.13732242E-01  4.69075544E-03 -2.97367863E-04  4.69143507E-03
  238   --   --    ??   --  --   1.97923449E-01  1.52158434E-03 -1.92225214E-06  1.52147232E-03
  239   --   --    ??   --  --   1.21576755E+00  9.29276991E-03  2.00184388E-03  9.29310190E-03
  240   --   --    ??   --  --   7.70706016E+00  5.91012071E-02  5.79603783E-04  5.91036330E-02
  241   --   --    ??   --  --   3.07487614E+00  2.36626791E-02 -2.35015864E-05  2.36663630E-02
  242   --   --    ??   --  --   1.53142315E-01  1.17614726E-03 -1.97518835E-06  1.17610929E-03
  243   --   --    ??   --  --   4.05695109E+00  3.12196713E-02  1.55661093E-04  3.12241675E-02
  244   --   --    ??   --  --   2.34830103E-01  1.80310818E-03 -1.57044512E-06  1.80310736E-03
  245   --   --    ??   --  --   1.67883598E+00  1.27721783E-02 -1.22954313E-02  1.27731159E-02
  246   --   --    ??   --  --   2.23154783E-01  1.71146512E-03 -2.89353095E-06  1.71148492E-03
  247   --   --    ??   --  --   1.31791846E+00  1.00562440E-02 -2.85764156E-02  1.00561415E-02
  248   --   --    ??   --  --   6.90543451E-02  5.29960120E-04 -1.28946227E-06  5.30032180E-04
  249   --   --    ??   --  --   5.42830527E+00  4.16188543E-02  1.04841824E-03  4.16247902E-02
  250   --   --    ??   --  --   2.08931705E-01  1.60252872E-03 -2.43611742E-06  1.60267733E-03
  251   --   --    ??   --  --   2.61830563E+00  2.00981784E-02 -3.50979046E-05  2.00983502E-02
  252   --   --    ??   --  --   1.16815830E-01  8.96573869E-04 -1.55381756E-06  8.96484604E-04
  253   --   --    ??   --  --   6.36403507E-01  4.85404475E-03 -2.43214386E-04  4.85475351E-03
  254   --   --    ??   --  --   2.86404796E-02  2.20203552E-04 -2.24208815E-07  2.20237495E-04
  255   --   --    ??   --  --   2.25798172E+00  1.73816733E-02 -7.16722635E-06  1.73841604E-02
  256   --   --    ??   --  --   3.03281111E+00  2.32747782E-02 -7.63561663E-04  2.32757830E-02
  257   --   --    ??   --  --   5.79379467E+00  4.43024392E-02  1.08786813E-03  4.43069121E-02
  258   --   --    ??   --  --   1.06644883E+00  8.11345064E-03  3.08455033E-04  8.11380268E-03
  259   --   --    ??   --  --   1.15504102E+00  8.79733839E-03  1.07254602E-02  8.79809452E-03
  260   --   --    ??   --  --   6.49223394E-02  4.98394478E-04 -7.09768268E-07  4.98473157E-04
  261   --   --    ??   --  --   1.35448249E+00  1.02536215E-02  2.24321614E-03  1.02537367E-02
  262   --   --    ??   --  --   5.01208698E+00  3.82569278E-02 -2.72802975E-03  3.82566632E-02
  263   --   --    ??   --  --   2.91994744E+00  2.24082266E-02 -3.14814226E-05  2.24105128E-02
  264   --   --    ??   --  --   2.30507099E+00  1.76924086E-02 -1.29495534E-05  1.76942396E-02
  265   --   --    ??   --  --   2.97811676E+00  2.26963089E-02  1.77016474E-03  2.26966466E-02
  266   --   --    ??   --  --   1.52333437E+00  1.14995812E-02 -4.01278894E-04  1.15003733E-02
  267   --   --    ??   --  --   6.04017814E-01  4.58609806E-03 -5.36775538E-03  4.58557645E-03
  268   --   --    ??   --  --   2.01564243E+00  1.53366010E-02  2.24964064E-03  1.53357067E-02
  269   --   --    ??   --  --   8.37626048E-01  6.40932097E-03 -4.42053301E-06  6.40926038E-03
  270   --   --    ??   --  --   1.27578261E-01  9.72675798E-04 -1.50043224E-06  9.72642817E-04
  271   --   --    ??   --  --   2.40113860E+00  1.83651095E-02 -1.02864485E-05  1.83652461E-02
  272   --   --    ??   --  --   6.52479085E-01  4.95405341E-03 -2.82821148E-03  4.95339440E-03
  273   --   --    ??   --  --   1.19485588E-01  9.11636938E-04 -1.39135201E-06  9.11698554E-04
  274   --   --    ??   --  --   2.04728701E-01  1.56002375E-03 -2.09030319E-06  1.56010833E-03
  275   --   --    ??   --  --   2.48229893E-01  1.89160014E-03  1.46020654E-05  1.89170279E-03
  276   --   --    ??   --  --   1.67754049E-01  1.27897629E-03 -1.77915944E-06  1.27902575E-03
  277   --   --    ??   --  --   1.38227540E+00  1.04518921E-02 -1.67808945E-04  1.04521577E-02
  278   --   --    ??   --  --   1.14910233E+01  8.75079374E-02 -8.71569387E-04  8.75136503E-02
  279   --   --    ??   --  --   7.72448255E+00  5.86023383E-02  1.28295744E-03  5.86055704E-02
  280   --   --    ??   --  --   1.07317293E-01  8.14427229E-04 -2.01577326E-06  8.14481929E-04
  281   --   --    ??   --  --   1.92025524E+00  1.46184476E-02  4.95711744E-07  1.46192673E-02
  282   --   --    ??   --  --   4.84124597E-01  3.65952797E-03  1.26336956E-04  3.65935696E-03
  283   --   --    ??   --  --   1.10395876E+00  8.29730012E-03  2.30009830E-04  8.29779153E-03
  284   --   --    ??   --  --   2.48943724E+00  1.85613089E-02 -8.56845457E-02  1.85582998E-02
  285   --   --    ??   --  --   1.60674214E+00  1.11058143E-02  3.48955792E-02  1.11030345E-02
  286   --   --    ??   --  --   6.55325334E-01  4.55274434E-03  4.79836118E-04  4.55162547E-03
  287   --   --    ??   --  --   2.14781024E-01  1.46412191E-03 -4.02737015E-02  1.46366743E-03
  288   --   --    ??   --  --   7.55772649E-01  5.13816100E-03  3.63079866E-03  5.13766389E-03
  289   --   --    ??   --  --   2.42072545E-01  1.62546668E-03  7.50767200E-04  1.62514739E-03
------------------------------------------------------------------------------------------------
  Sum                            6.46927772E+03  3.20245658E+02 -8.86217423E-13  1.91999998E+02
```

critic2 took 28.2 s, reading the grids included, with 16 threads (AMD EPYC).

The basins hold 192.001 of the cell's 192 valence electrons, and fill 958.65 of its 958.65 Å³. An atom's charge is the valence count that the calculation gives it, less the electrons N in its basin. Its radius is that of a sphere of the basin's volume.

| Site | Atoms | Fractional position | Valence | N | Charge (e) | Volume (Å³) | Radius (Å) |
| --- | --- | --- | --- | --- | --- | --- | --- |
| Li1 | 1 | 0.035 0.962 0.420 | 3 | 2.184 | +0.816 | 5.11 | 1.07 |
| Li2 | 1 | 0.994 0.962 0.334 | 3 | 2.184 | +0.816 | 5.12 | 1.07 |
| Li3 | 1 | 0.595 0.451 0.578 | 3 | 2.184 | +0.816 | 5.15 | 1.07 |
| Li4 | 1 | 0.871 0.934 0.074 | 3 | 2.180 | +0.820 | 4.91 | 1.05 |
| Li5 | 1 | 0.264 0.949 0.854 | 3 | 2.186 | +0.814 | 5.24 | 1.08 |
| Li6 | 1 | 0.514 0.959 0.377 | 3 | 2.184 | +0.816 | 5.11 | 1.07 |
| Li7 | 1 | 0.108 0.948 0.593 | 3 | 2.183 | +0.817 | 5.15 | 1.07 |
| Li8 | 1 | 0.451 0.471 0.232 | 3 | 2.183 | +0.817 | 5.15 | 1.07 |
| Li9 | 1 | 0.712 0.455 0.751 | 3 | 2.183 | +0.817 | 5.16 | 1.07 |
| Li10 | 1 | 0.276 0.444 0.882 | 3 | 2.180 | +0.820 | 4.94 | 1.06 |
| Li11 | 1 | 0.063 0.964 0.506 | 3 | 2.183 | +0.817 | 5.13 | 1.07 |
| Li12 | 1 | 0.550 0.467 0.491 | 3 | 2.184 | +0.816 | 5.12 | 1.07 |
| Li13 | 1 | 0.491 0.465 0.319 | 3 | 2.183 | +0.817 | 5.12 | 1.07 |
| Li14 | 1 | 0.972 0.470 0.276 | 3 | 2.183 | +0.817 | 5.14 | 1.07 |
| Li15 | 1 | 0.620 0.947 0.636 | 3 | 2.184 | +0.816 | 5.13 | 1.07 |
| Li16 | 1 | 0.167 0.951 0.679 | 3 | 2.183 | +0.817 | 5.14 | 1.07 |
| Li17 | 1 | 0.905 0.957 0.160 | 3 | 2.184 | +0.816 | 5.15 | 1.07 |
| Li18 | 1 | 0.888 0.440 0.101 | 3 | 2.186 | +0.814 | 5.21 | 1.08 |
| Li19 | 1 | 0.758 0.451 0.838 | 3 | 2.185 | +0.815 | 5.16 | 1.07 |
| Li20 | 1 | 0.221 0.956 0.767 | 3 | 2.183 | +0.817 | 5.17 | 1.07 |
| Li21 | 1 | 0.036 0.466 0.448 | 3 | 2.184 | +0.816 | 5.11 | 1.07 |
| Li22 | 1 | 0.008 0.460 0.362 | 3 | 2.184 | +0.816 | 5.11 | 1.07 |
| Li23 | 1 | 0.589 0.956 0.549 | 3 | 2.184 | +0.816 | 5.15 | 1.07 |
| Li24 | 1 | 0.364 0.435 0.057 | 3 | 2.171 | +0.829 | 4.58 | 1.03 |
| Li25 | 1 | 0.406 0.451 0.144 | 3 | 2.183 | +0.817 | 5.15 | 1.07 |
| Li26 | 1 | 0.518 0.461 0.405 | 3 | 2.184 | +0.816 | 5.11 | 1.07 |
| Li27 | 1 | 0.118 0.447 0.621 | 3 | 2.183 | +0.817 | 5.14 | 1.07 |
| Li28 | 1 | 0.442 0.967 0.204 | 3 | 2.183 | +0.817 | 5.15 | 1.07 |
| Li29 | 1 | 0.702 0.952 0.723 | 3 | 2.183 | +0.817 | 5.18 | 1.07 |
| Li30 | 1 | 0.783 0.943 0.898 | 3 | 2.171 | +0.829 | 4.61 | 1.03 |
| Li31 | 1 | 0.074 0.462 0.534 | 3 | 2.183 | +0.817 | 5.13 | 1.07 |
| Li32 | 1 | 0.552 0.967 0.463 | 3 | 2.183 | +0.817 | 5.12 | 1.07 |
| Li33 | 1 | 0.472 0.967 0.291 | 3 | 2.183 | +0.817 | 5.13 | 1.07 |
| Li34 | 1 | 0.950 0.972 0.247 | 3 | 2.183 | +0.817 | 5.14 | 1.07 |
| Li35 | 1 | 0.664 0.451 0.664 | 3 | 2.184 | +0.816 | 5.13 | 1.07 |
| Li36 | 1 | 0.194 0.452 0.708 | 3 | 2.183 | +0.817 | 5.17 | 1.07 |
| Li37 | 1 | 0.936 0.463 0.188 | 3 | 2.183 | +0.817 | 5.16 | 1.07 |
| Li38 | 1 | 0.389 0.944 0.117 | 3 | 2.186 | +0.814 | 5.14 | 1.07 |
| Li39 | 1 | 0.736 0.955 0.811 | 3 | 2.183 | +0.817 | 5.14 | 1.07 |
| Li40 | 1 | 0.233 0.456 0.795 | 3 | 2.183 | +0.817 | 5.15 | 1.07 |
| Zr1 | 1 | 0.824 0.940 0.981 | 12 | 11.793 | +0.207 | 20.89 | 1.71 |
| Zr2 | 1 | 0.841 0.438 0.012 | 12 | 12.243 | -0.243 | 26.50 | 1.85 |
| Zr3 | 1 | 0.799 0.441 0.929 | 12 | 13.264 | -1.264 | 44.59 | 2.20 |
| Zr4 | 1 | 0.347 0.937 0.027 | 12 | 13.278 | -1.278 | 45.74 | 2.22 |
| Ti1 | 1 | 0.305 0.941 0.941 | 12 | 12.189 | -0.189 | 22.26 | 1.75 |
| Ti2 | 1 | 0.318 0.440 0.968 | 12 | 11.730 | +0.270 | 16.58 | 1.58 |

The density also has 243 maxima away from the nuclei, whose 30.19 electrons a cell belong to no atom here. The largest holds 0.68.

For an error bar the charges were found again in r²SCAN with lighter settings: 500 eV, an 8×5×1 mesh, a grid of 48×72×864 points and no rVV10.

```
* Integrated atomic properties
# Integrable properties 1 to 4
# Id   cp   ncp   Name  Z   mult     Volume            Pop             Lap          electrons
  1    1    1      Li   3   --   3.45261030E+01  2.18264446E+00  2.94431836E-04  2.18385766E+00
  2    2    2      Li   3   --   3.45703154E+01  2.18311960E+00  5.05077357E-03  2.18360341E+00
  3    3    3      Li   3   --   3.47783634E+01  2.18266477E+00 -4.07066685E-03  2.18325318E+00
  4    4    4      Li   3   --   3.31771584E+01  2.18106974E+00  1.63750216E-02  2.17989504E+00
  5    5    5      Li   3   --   3.53807904E+01  2.18542577E+00  9.21299749E-03  2.18576503E+00
  6    6    6      Li   3   --   3.45817195E+01  2.18384740E+00 -3.59353602E-04  2.18431304E+00
  7    7    7      Li   3   --   3.49146562E+01  2.18438783E+00 -1.14142585E-05  2.18455121E+00
  8    8    8      Li   3   --   3.48692222E+01  2.18289685E+00  1.01743176E-03  2.18362509E+00
  9    9    9      Li   3   --   3.48870013E+01  2.18355705E+00 -2.67882142E-03  2.18305871E+00
  10   10   10     Li   3   --   3.34902374E+01  2.18253532E+00  1.65227429E-03  2.18073468E+00
  11   11   11     Li   3   --   3.46785554E+01  2.18235430E+00 -4.59908393E-03  2.18283710E+00
  12   12   12     Li   3   --   3.46574067E+01  2.18302050E+00 -1.02146078E-03  2.18368396E+00
  13   13   13     Li   3   --   3.46603732E+01  2.18212509E+00  2.61204877E-03  2.18356077E+00
  14   14   14     Li   3   --   3.48141681E+01  2.18371761E+00  6.50505847E-04  2.18344972E+00
  15   15   15     Li   3   --   3.47443359E+01  2.18490448E+00 -1.19942443E-02  2.18412584E+00
  16   16   16     Li   3   --   3.47496128E+01  2.18361108E+00 -6.49938820E-03  2.18354025E+00
  17   17   17     Li   3   --   3.48089906E+01  2.18329612E+00  2.02548968E-03  2.18388722E+00
  18   18   18     Li   3   --   3.53740447E+01  2.18564816E+00 -6.27393255E-03  2.18698861E+00
  19   19   19     Li   3   --   3.49649421E+01  2.18421452E+00  2.53356575E-03  2.18534977E+00
  20   20   20     Li   3   --   3.50247342E+01  2.18384574E+00 -4.25546558E-03  2.18373567E+00
  21   21   21     Li   3   --   3.45388646E+01  2.18362293E+00 -7.26612040E-03  2.18419607E+00
  22   22   22     Li   3   --   3.45434088E+01  2.18442329E+00  4.04982935E-03  2.18374263E+00
  23   23   23     Li   3   --   3.47661528E+01  2.18346945E+00  1.80938634E-04  2.18336101E+00
  24   24   24     Li   3   --   3.10507679E+01  2.17026931E+00 -7.94115468E-03  2.17147800E+00
  25   25   25     Li   3   --   3.48680054E+01  2.18278157E+00 -5.56663554E-03  2.18377997E+00
  26   26   26     Li   3   --   3.45153416E+01  2.18581679E+00 -4.39217713E-03  2.18384122E+00
  27   27   27     Li   3   --   3.48465614E+01  2.18327976E+00 -1.03834662E-03  2.18423254E+00
  28   28   28     Li   3   --   3.48406729E+01  2.18339556E+00 -5.10108262E-04  2.18361867E+00
  29   29   29     Li   3   --   3.49134583E+01  2.18188253E+00  4.84531686E-03  2.18248738E+00
  30   30   30     Li   3   --   3.12093919E+01  2.17138473E+00 -2.47565798E-02  2.17148410E+00
  31   31   31     Li   3   --   3.46925445E+01  2.18245309E+00  3.77655615E-03  2.18346053E+00
  32   32   32     Li   3   --   3.46348508E+01  2.18209234E+00  2.92172126E-04  2.18339039E+00
  33   33   33     Li   3   --   3.46881541E+01  2.18362466E+00 -9.55775709E-04  2.18374294E+00
  34   34   34     Li   3   --   3.48877824E+01  2.18409614E+00  3.41362217E-03  2.18489842E+00
  35   35   35     Li   3   --   3.47329578E+01  2.18407347E+00 -9.06791607E-03  2.18414521E+00
  36   36   36     Li   3   --   3.49540163E+01  2.18280715E+00  3.18938964E-03  2.18402818E+00
  37   37   37     Li   3   --   3.48146095E+01  2.18131303E+00 -7.07360138E-03  2.18207369E+00
  38   38   38     Li   3   --   3.47238334E+01  2.18509027E+00 -1.95324581E-03  2.18511722E+00
  39   39   39     Li   3   --   3.47852080E+01  2.18245450E+00  1.59494081E-02  2.18345679E+00
  40   40   40     Li   3   --   3.48125932E+01  2.18361786E+00 -6.77526115E-03  2.18357884E+00
  41   41   41     Ti   22  --   1.51730431E+02  2.13862766E+01 -2.16309793E-01  1.22165579E+01
  42   42   42     Ti   22  --   1.16055515E+02  2.12172120E+01  8.10214075E-02  1.18436418E+01
  43   43   43     Zr   40  --   1.39814637E+02  3.82433611E+01  1.11020745E-01  1.17622869E+01
  44   44   44     Zr   40  --   1.79849081E+02  3.85863745E+01 -2.69390318E-02  1.22517636E+01
  45   45   45     Zr   40  --   3.01133622E+02  3.96099854E+01 -5.15808309E-03  1.32373127E+01
  46   46   46     Zr   40  --   3.05818089E+02  3.95891086E+01  1.67387098E-01  1.32589347E+01
  47    --   --    ??   --  --   1.58343178E+00  4.39795445E-02 -1.09376963E-01  4.39882682E-02
  48    --   --    ??   --  --   7.29445589E+01  5.60067140E-01  1.08566837E-04  5.60335485E-01
  49    --   --    ??   --  --   6.47707647E+01  4.95888725E-01  9.14896867E-04  4.96112762E-01
  50    --   --    ??   --  --   5.66631862E+01  4.29065779E-01 -7.59715812E-03  4.29547251E-01
  51    --   --    ??   --  --   1.94801915E+01  1.52954594E-01  2.10128483E-03  1.53032506E-01
  52    --   --    ??   --  --   1.68573351E+01  1.32173828E-01  1.19706262E-03  1.32154236E-01
  53    --   --    ??   --  --   2.22508737E+01  1.74161216E-01 -2.20964885E-04  1.74117770E-01
  54    --   --    ??   --  --   6.75820285E+01  5.23085392E-01  1.72958190E-02  5.23188408E-01
  55    --   --    ??   --  --   2.52631589E+01  1.96628739E-01  1.84347527E-03  1.96891079E-01
  56    --   --    ??   --  --   1.48158493E+01  1.15574136E-01  1.16925727E-03  1.15586824E-01
  57    --   --    ??   --  --   5.16389073E+01  3.98720987E-01 -1.19887249E-03  3.98837815E-01
  58    --   --    ??   --  --   6.38499924E+01  4.83396561E-01 -5.27823043E-04  4.83882979E-01
  59    --   --    ??   --  --   2.35785899E+01  1.84390848E-01 -4.79940611E-04  1.84471982E-01
  60    --   --    ??   --  --   1.40622902E+01  1.09799691E-01  1.13533688E-03  1.09983249E-01
  61    --   --    ??   --  --   1.36589072E+01  1.06661266E-01 -8.88007370E-04  1.06754073E-01
  62    --   --    ??   --  --   1.81399916E+01  1.41542497E-01  1.78698274E-03  1.41522346E-01
  63    --   --    ??   --  --   2.95942836E+01  2.31259711E-01 -2.04559459E-03  2.31218275E-01
  64    --   --    ??   --  --   1.89192428E+01  1.47476905E-01 -3.64215166E-04  1.47578047E-01
  65    --   --    ??   --  --   2.83980360E+01  2.21532498E-01 -1.42813863E-03  2.21501977E-01
  66    --   --    ??   --  --   7.07004169E+00  5.28763635E-02 -2.20484302E-03  5.28986743E-02
  67    --   --    ??   --  --   6.84368317E+00  5.22242437E-02  9.48865881E-03  5.22755408E-02
  68    --   --    ??   --  --   2.00476084E+01  1.56096736E-01  7.11337581E-05  1.56308457E-01
  69    --   --    ??   --  --   1.35296065E+01  1.05179235E-01  1.23915391E-03  1.05179380E-01
  70    --   --    ??   --  --   2.49770930E+01  1.92833384E-01 -7.18040118E-05  1.92977360E-01
  71    --   --    ??   --  --   2.22577571E+01  1.71887563E-01 -3.73357190E-04  1.71873314E-01
  72    --   --    ??   --  --   2.27085979E+01  1.76882639E-01 -5.92222163E-04  1.76886511E-01
  73    --   --    ??   --  --   1.76560629E+01  1.37632243E-01  1.06843466E-02  1.37600403E-01
  74    --   --    ??   --  --   3.05087097E+01  2.37571919E-01 -1.63182531E-03  2.37540729E-01
  75    --   --    ??   --  --   1.42120210E+01  1.10398047E-01  4.09353636E-04  1.10397195E-01
  76    --   --    ??   --  --   1.66681777E+01  1.30111569E-01  5.07207026E-04  1.30159640E-01
  77    --   --    ??   --  --   1.38111340E+01  1.07658631E-01 -3.26272723E-03  1.07731295E-01
  78    --   --    ??   --  --   1.91490945E+01  1.48397740E-01  1.67330658E-03  1.48435156E-01
  79    --   --    ??   --  --   1.93501683E+01  1.50586269E-01 -1.29375213E-04  1.50804788E-01
  80    --   --    ??   --  --   3.58158960E+01  2.76631068E-01  3.03989725E-03  2.76683293E-01
  81    --   --    ??   --  --   2.38790534E+01  1.86432941E-01 -7.23490437E-04  1.86396603E-01
  82    --   --    ??   --  --   2.32257365E+01  1.79469461E-01 -1.24690804E-04  1.79569195E-01
  83    --   --    ??   --  --   2.99513440E+01  2.34921008E-01  2.88274036E-03  2.35216261E-01
  84    --   --    ??   --  --   1.81621006E+01  1.41200462E-01  2.42061137E-03  1.41167151E-01
  85    --   --    ??   --  --   1.56862486E+01  1.21829841E-01 -6.21424058E-05  1.21826353E-01
  86    --   --    ??   --  --   1.52341903E+01  1.18025995E-01  9.34940020E-04  1.18060282E-01
  87    --   --    ??   --  --   1.86610762E+01  1.44353997E-01 -1.17835381E-02  1.44355940E-01
  88    --   --    ??   --  --   9.25477390E+00  7.20361495E-02 -1.20183129E-03  7.20755695E-02
  89    --   --    ??   --  --   8.29233287E+00  6.04578912E-02  1.51143694E-02  6.05106927E-02
  90    --   --    ??   --  --   1.76943275E+01  1.37603715E-01 -7.73036620E-06  1.37587370E-01
  91    --   --    ??   --  --   3.79904389E+01  2.92152848E-01 -1.75078404E-03  2.92196498E-01
  92    --   --    ??   --  --   1.15473732E+01  8.96893027E-02  5.09997827E-04  8.97282306E-02
  93    --   --    ??   --  --   2.02486768E+01  1.56304605E-01 -2.60413178E-05  1.56356833E-01
  94    --   --    ??   --  --   1.28657436E+01  9.93012641E-02 -8.43172035E-04  9.93603055E-02
  95    --   --    ??   --  --   2.64252648E+01  2.06264673E-01 -2.19680794E-03  2.06480237E-01
  96    --   --    ??   --  --   1.79448109E+01  1.39226069E-01 -9.80017221E-04  1.39224396E-01
  97    --   --    ??   --  --   7.42673375E+00  5.73361787E-02 -7.28584491E-03  5.73300026E-02
  98    --   --    ??   --  --   3.21886167E+01  2.48246877E-01  6.36386005E-03  2.48294353E-01
  99    --   --    ??   --  --   5.19794347E+01  3.97850118E-01 -5.70859030E-03  3.98200870E-01
  100   --   --    ??   --  --   2.37654406E+01  1.85152090E-01  2.13243567E-03  1.85084089E-01
  101   --   --    ??   --  --   3.08298163E+01  2.40171945E-01  9.15964593E-04  2.39980568E-01
  102   --   --    ??   --  --   3.68392618E+01  2.84617537E-01 -4.46788769E-04  2.84705839E-01
  103   --   --    ??   --  --   1.95349182E+01  1.51017275E-01 -3.75806129E-04  1.51029915E-01
  104   --   --    ??   --  --   2.83552985E+01  2.18683667E-01 -1.29715988E-03  2.18669353E-01
  105   --   --    ??   --  --   2.16178067E+01  1.67755442E-01  1.80032961E-03  1.67648880E-01
  106   --   --    ??   --  --   1.43179924E+01  1.11345579E-01  3.05987592E-04  1.11496930E-01
  107   --   --    ??   --  --   9.17859988E+00  7.11285927E-02  5.24222998E-04  7.12269651E-02
  108   --   --    ??   --  --   2.05042329E+01  1.58772177E-01 -1.08036847E-04  1.58766328E-01
  109   --   --    ??   --  --   2.79104178E+01  2.14883573E-01 -1.69554588E-03  2.14864425E-01
  110   --   --    ??   --  --   1.39007096E+01  1.07642745E-01 -1.62614383E-03  1.07598282E-01
  111   --   --    ??   --  --   1.68612528E+01  1.31993833E-01  1.30955235E-03  1.32143390E-01
  112   --   --    ??   --  --   4.50888686E+01  3.44036507E-01 -5.08465849E-03  3.44351597E-01
  113   --   --    ??   --  --   1.93936808E+01  1.50319228E-01  6.00411286E-04  1.50382698E-01
  114   --   --    ??   --  --   2.45782992E+01  1.89965819E-01 -1.24611720E-03  1.90044782E-01
  115   --   --    ??   --  --   3.05393312E+01  2.37805890E-01  4.96281223E-04  2.37686121E-01
  116   --   --    ??   --  --   9.18911039E+00  7.11766426E-02  4.22543625E-04  7.11848967E-02
  117   --   --    ??   --  --   1.56049469E+01  1.20435066E-01  2.87740556E-03  1.20413124E-01
  118   --   --    ??   --  --   1.27860589E+00  9.92841854E-03  3.20511249E-05  9.92984499E-03
  119   --   --    ??   --  --   2.80184666E+00  2.19947375E-02 -1.23396777E-06  2.20104024E-02
  120   --   --    ??   --  --   1.61584637E+01  1.24889982E-01 -1.22648656E-03  1.24903554E-01
  121   --   --    ??   --  --   1.56101672E+01  1.20152279E-01  1.67588472E-03  1.20208632E-01
  122   --   --    ??   --  --   7.95096906E+00  6.23559573E-02  3.46998014E-03  6.23273267E-02
  123   --   --    ??   --  --   8.30472026E+00  6.49810874E-02 -4.95089062E-04  6.49544559E-02
  124   --   --    ??   --  --   1.67890565E+01  1.31214394E-01  5.68256696E-04  1.31174066E-01
  125   --   --    ??   --  --   1.24216276E+01  9.69221606E-02  6.95203136E-04  9.69335546E-02
  126   --   --    ??   --  --   1.65581049E+01  1.27850850E-01  9.47406952E-05  1.27855137E-01
  127   --   --    ??   --  --   2.53083173E+01  1.95146820E-01  5.06663886E-03  1.95276558E-01
  128   --   --    ??   --  --   1.99857234E+01  1.54527837E-01 -2.31750632E-04  1.54534399E-01
  129   --   --    ??   --  --   1.39610870E+01  1.09053547E-01 -3.98801645E-04  1.09071933E-01
  130   --   --    ??   --  --   1.18343556E+01  9.10222473E-02 -1.69770197E-03  9.10633315E-02
  131   --   --    ??   --  --   1.03379110E+01  8.00322983E-02  8.10745110E-05  8.00478247E-02
  132   --   --    ??   --  --   5.28698167E+00  4.14671204E-02 -1.36238148E-04  4.15034059E-02
  133   --   --    ??   --  --   8.15829489E+00  6.35897762E-02 -1.99334858E-04  6.35651252E-02
  134   --   --    ??   --  --   7.54886521E+00  5.90743599E-02 -1.87004351E-04  5.91220625E-02
  135   --   --    ??   --  --   4.08051725E+00  3.21249285E-02 -2.88134053E-05  3.21527686E-02
  136   --   --    ??   --  --   3.26021853E+01  2.50535016E-01 -2.47606830E-03  2.50564115E-01
  137   --   --    ??   --  --   3.69182889E+00  2.87706576E-02 -2.55278216E-04  2.87666363E-02
  138   --   --    ??   --  --   5.83379904E+00  4.57026587E-02 -5.81868507E-04  4.56657139E-02
  139   --   --    ??   --  --   2.59702447E+00  2.02636499E-02 -1.71796990E-05  2.02742991E-02
  140   --   --    ??   --  --   8.78760790E+00  6.80978012E-02  7.09520528E-04  6.81085344E-02
  141   --   --    ??   --  --   1.25958109E+00  9.85655376E-03 -7.63649030E-05  9.86254126E-03
  142   --   --    ??   --  --   1.90023242E+00  1.48283711E-02 -3.35425397E-05  1.48378978E-02
  143   --   --    ??   --  --   3.67472637E+00  2.87560247E-02 -4.57460303E-05  2.87480328E-02
  144   --   --    ??   --  --   4.63190806E+00  3.61843086E-02  2.91070995E-04  3.62022899E-02
  145   --   --    ??   --  --   4.11641251E+00  3.22745148E-02 -2.82381466E-05  3.22537163E-02
  146   --   --    ??   --  --   4.85459324E+00  3.79731660E-02 -3.11720420E-05  3.80191685E-02
  147   --   --    ??   --  --   2.59847172E+00  2.03335261E-02 -1.86217207E-05  2.03220264E-02
  148   --   --    ??   --  --   3.70633914E+00  2.91539725E-02 -1.12934536E-05  2.91788699E-02
  149   --   --    ??   --  --   1.60585046E+01  1.23138734E-01 -9.27591171E-04  1.23144439E-01
  150   --   --    ??   --  --   1.06495406E+00  8.29097277E-03  2.22167317E-03  8.30772461E-03
  151   --   --    ??   --  --   4.68660454E+00  3.65199718E-02  3.46166968E-04  3.65139837E-02
  152   --   --    ??   --  --   2.04324014E+00  1.59963390E-02 -1.79962493E-05  1.60064743E-02
  153   --   --    ??   --  --   1.03556501E+00  8.06604662E-03 -2.14530425E-05  8.06474162E-03
  154   --   --    ??   --  --   4.94993592E+00  3.88321438E-02  3.59704751E-04  3.88129596E-02
  155   --   --    ??   --  --   1.79714688E+01  1.38506159E-01 -1.22611542E-04  1.38490899E-01
  156   --   --    ??   --  --   2.25298351E-01  1.76150190E-03 -8.18608580E-07  1.76254102E-03
  157   --   --    ??   --  --   1.96454889E+00  1.52887249E-02  2.38378745E-04  1.52829746E-02
  158   --   --    ??   --  --   4.88035891E+00  3.81502598E-02 -4.05776306E-05  3.81957231E-02
  159   --   --    ??   --  --   4.70776549E+00  3.68063374E-02 -4.08543638E-05  3.68505990E-02
  160   --   --    ??   --  --   2.79456951E+01  2.15919263E-01 -1.08498800E-03  2.16026991E-01
  161   --   --    ??   --  --   1.24856523E+00  9.82573434E-03 -9.64046545E-06  9.83561114E-03
  162   --   --    ??   --  --   2.26772664E+00  1.77558862E-02  2.38233409E-04  1.77773197E-02
  163   --   --    ??   --  --   4.10343429E+00  3.21982566E-02 -2.66268865E-05  3.21920555E-02
  164   --   --    ??   --  --   2.64276057E+00  2.06975389E-02 -2.18737352E-05  2.07115973E-02
  165   --   --    ??   --  --   4.55399669E+00  3.55754544E-02 -3.70372572E-05  3.56154751E-02
  166   --   --    ??   --  --   3.40827283E+01  2.62487574E-01  3.00802780E-04  2.62639381E-01
  167   --   --    ??   --  --   3.31287478E+00  2.59178883E-02 -3.37941327E-05  2.59093287E-02
  168   --   --    ??   --  --   1.22797868E+01  9.43734879E-02  4.67073971E-03  9.43891557E-02
  169   --   --    ??   --  --   3.08929293E+01  2.37860181E-01 -3.91106174E-04  2.37877196E-01
  170   --   --    ??   --  --   1.24103446E+00  9.75824757E-03 -1.08919265E-05  9.76781019E-03
  171   --   --    ??   --  --   3.12168804E+00  2.43571020E-02 -1.06433404E-05  2.43568701E-02
  172   --   --    ??   --  --   1.69665661E+01  1.32118893E-01 -2.94690320E-03  1.32091533E-01
  173   --   --    ??   --  --   1.27913415E+00  1.00438452E-02 -3.36355493E-06  1.00577137E-02
  174   --   --    ??   --  --   1.96596824E+01  1.50998167E-01 -3.69645362E-04  1.51077244E-01
  175   --   --    ??   --  --   8.38916056E+00  6.53517276E-02  7.13563517E-04  6.53246484E-02
  176   --   --    ??   --  --   2.62986615E+00  2.05774700E-02 -2.55209502E-05  2.05738426E-02
  177   --   --    ??   --  --   3.64615455E+00  2.85160324E-02  5.76355430E-05  2.85010002E-02
  178   --   --    ??   --  --   1.25642800E+01  9.76016323E-02 -4.58420108E-03  9.77095048E-02
  179   --   --    ??   --  --   3.02480062E+01  2.32456883E-01 -3.17473304E-03  2.32596476E-01
  180   --   --    ??   --  --   1.48887661E+01  1.14850001E-01  1.28142895E-03  1.14888024E-01
  181   --   --    ??   --  --   7.37374796E+00  5.73721679E-02 -6.42044760E-04  5.73383854E-02
  182   --   --    ??   --  --   1.93834231E+00  1.51956665E-02 -1.05783075E-05  1.51954024E-02
  183   --   --    ??   --  --   7.04367146E-01  5.52473690E-03 -1.84400562E-05  5.52578815E-03
  184   --   --    ??   --  --   2.16237055E+00  1.68973242E-02  9.32718303E-05  1.68891479E-02
  185   --   --    ??   --  --   9.65158435E-01  7.50275200E-03  7.73560783E-04  7.51078607E-03
  186   --   --    ??   --  --   5.74016585E+00  4.49038102E-02 -1.74841539E-04  4.48628711E-02
  187   --   --    ??   --  --   2.01027387E+00  1.58185754E-02 -1.25065451E-05  1.58079354E-02
  188   --   --    ??   --  --   8.07242309E+00  6.27495342E-02  2.50974736E-04  6.27127594E-02
  189   --   --    ??   --  --   1.41242228E+01  1.07988566E-01 -1.50444992E-03  1.07988697E-01
  190   --   --    ??   --  --   4.26787305E+00  3.32355392E-02 -1.56030377E-04  3.32762705E-02
  191   --   --    ??   --  --   2.54203563E+01  1.96161161E-01 -3.05382495E-04  1.96307563E-01
  192   --   --    ??   --  --   2.55618027E+01  1.98309151E-01  5.27089007E-03  1.98448019E-01
  193   --   --    ??   --  --   2.35640403E+00  1.83781040E-02 -2.15766515E-05  1.83714488E-02
  194   --   --    ??   --  --   1.28168950E+00  9.94084298E-03  6.59780011E-04  9.95242005E-03
  195   --   --    ??   --  --   8.73949459E-01  6.79271862E-03  5.81194381E-03  6.79805020E-03
  196   --   --    ??   --  --   2.65682952E+01  2.04141394E-01 -6.75224951E-05  2.04238044E-01
  197   --   --    ??   --  --   2.89677745E+00  2.26763612E-02 -2.23140597E-05  2.26757666E-02
  198   --   --    ??   --  --   2.13817088E+01  1.65701277E-01 -1.17181495E-03  1.65722127E-01
  199   --   --    ??   --  --   1.50550573E+00  1.17882766E-02 -7.23459965E-06  1.18049027E-02
  200   --   --    ??   --  --   1.08481214E+01  8.35244939E-02  1.57059840E-04  8.35316636E-02
  201   --   --    ??   --  --   4.10278887E+00  3.20547184E-02 -4.73411194E-04  3.20260493E-02
  202   --   --    ??   --  --   4.09039812E+00  3.17711402E-02 -3.72765954E-05  3.17915276E-02
  203   --   --    ??   --  --   1.35821609E+01  1.04035630E-01  9.80768750E-04  1.04023512E-01
  204   --   --    ??   --  --   1.14105112E+00  8.85339305E-03  7.97863906E-05  8.85642032E-03
  205   --   --    ??   --  --   3.42153114E+00  2.66054632E-02 -4.29243082E-04  2.66038973E-02
  206   --   --    ??   --  --   4.09634924E+00  3.18264894E-02  8.18163540E-04  3.18210495E-02
  207   --   --    ??   --  --   4.01218920E+00  3.12227559E-02 -3.41459262E-05  3.12620900E-02
  208   --   --    ??   --  --   1.22065324E+00  9.56304217E-03 -3.89088608E-05  9.56537679E-03
  209   --   --    ??   --  --   3.83826359E+00  2.94223356E-02  1.89920106E-03  2.94206175E-02
  210   --   --    ??   --  --   3.53445014E+00  2.76261826E-02 -1.98605707E-05  2.76286055E-02
  211   --   --    ??   --  --   3.68120363E+00  2.86328142E-02 -3.61045475E-04  2.86683023E-02
  212   --   --    ??   --  --   2.48217121E+01  1.92333826E-01  5.53429928E-04  1.92304599E-01
  213   --   --    ??   --  --   2.49044719E+00  1.93933935E-02 -5.89323598E-06  1.93886639E-02
  214   --   --    ??   --  --   2.65229575E+00  2.07276756E-02  1.67062399E-06  2.07187998E-02
  215   --   --    ??   --  --   1.33773036E+01  1.02750154E-01 -1.06137666E-03  1.02750784E-01
  216   --   --    ??   --  --   1.02890266E+00  7.97573951E-03 -4.76942627E-06  7.98089148E-03
  217   --   --    ??   --  --   3.13192449E+00  2.43597381E-02 -8.76923162E-05  2.43653794E-02
  218   --   --    ??   --  --   1.63835871E+00  1.27223878E-02 -6.30484034E-06  1.27216946E-02
  219   --   --    ??   --  --   2.58860933E+01  2.00558375E-01  6.21237425E-05  2.00573894E-01
  220   --   --    ??   --  --   2.31082300E+00  1.80517634E-02 -1.18439901E-05  1.80439874E-02
  221   --   --    ??   --  --   3.86864739E+00  3.02585262E-02  1.07209997E-05  3.02581989E-02
  222   --   --    ??   --  --   2.32460815E+00  1.80478594E-02 -2.55626270E-05  1.80477666E-02
  223   --   --    ??   --  --   1.48754683E+01  1.14554087E-01  1.47242484E-05  1.14554150E-01
  224   --   --    ??   --  --   3.01309400E+00  2.35582202E-02 -1.50059601E-05  2.35546135E-02
  225   --   --    ??   --  --   2.13023894E+00  1.64767943E-02  6.05055115E-03  1.64635233E-02
  226   --   --    ??   --  --   2.78571439E+00  2.16306566E-02 -3.33508527E-04  2.16214059E-02
  227   --   --    ??   --  --   1.11587203E+00  8.68025926E-03  1.26753417E-04  8.67798851E-03
  228   --   --    ??   --  --   3.24945582E+00  2.52898824E-02 -2.17644122E-05  2.52819360E-02
  229   --   --    ??   --  --   4.18758432E+00  3.23832996E-02 -1.30044557E-03  3.23875600E-02
  230   --   --    ??   --  --   2.46280940E+00  1.91248637E-02 -3.78377374E-04  1.91246361E-02
  231   --   --    ??   --  --   3.10351868E+00  2.41258485E-02 -2.95078349E-05  2.41563009E-02
  232   --   --    ??   --  --   1.18421363E+00  9.16407047E-03  3.22675890E-03  9.15796225E-03
  233   --   --    ??   --  --   6.54908136E+00  5.08951068E-02 -4.57496410E-05  5.08802456E-02
  234   --   --    ??   --  --   1.30325215E+01  1.01346127E-01 -1.20821645E-03  1.01277775E-01
  235   --   --    ??   --  --   1.21760097E+01  9.36870692E-02  4.80653543E-04  9.37271728E-02
  236   --   --    ??   --  --   1.97958806E+00  1.54291791E-02 -4.01154275E-04  1.54295046E-02
  237   --   --    ??   --  --   8.97444664E+00  6.94316898E-02  1.40974712E-04  6.94448077E-02
  238   --   --    ??   --  --   7.45454320E+00  5.75722087E-02  6.55541408E-04  5.75957545E-02
  239   --   --    ??   --  --   1.91075370E+00  1.50343884E-02 -1.39148596E-06  1.50258011E-02
  240   --   --    ??   --  --   6.73956708E+00  5.20319062E-02 -1.37225912E-04  5.20393617E-02
  241   --   --    ??   --  --   2.06062843E+00  1.59942633E-02 -2.77120115E-05  1.59939351E-02
  242   --   --    ??   --  --   1.48077694E+01  1.14150606E-01 -1.02907035E-03  1.14219223E-01
  243   --   --    ??   --  --   4.25080976E+00  3.32427273E-02 -2.11445495E-05  3.32257685E-02
  244   --   --    ??   --  --   1.12305373E+01  8.68482478E-02 -4.27265776E-04  8.68324349E-02
  245   --   --    ??   --  --   1.36012630E+01  1.04363439E-01 -2.26216324E-04  1.04415788E-01
  246   --   --    ??   --  --   4.74581683E+00  3.70877176E-02 -4.47178808E-05  3.70904573E-02
  247   --   --    ??   --  --   1.70595011E+01  1.31847571E-01 -6.05055531E-04  1.31861462E-01
  248   --   --    ??   --  --   5.80859906E+00  4.50854021E-02 -3.96814480E-05  4.51247011E-02
  249   --   --    ??   --  --   2.31732563E+01  1.78486171E-01 -3.23845514E-03  1.78497223E-01
  250   --   --    ??   --  --   4.76527802E+00  3.68168484E-02  1.65032991E-03  3.68244496E-02
  251   --   --    ??   --  --   2.90076373E+00  2.26483651E-02 -2.41800246E-05  2.26392335E-02
  252   --   --    ??   --  --   1.34997430E+00  1.05304015E-02 -1.03927113E-05  1.05320077E-02
  253   --   --    ??   --  --   2.80988476E+00  2.17979315E-02 -3.71975101E-04  2.17892011E-02
  254   --   --    ??   --  --   1.54866681E+00  1.20269273E-02 -1.60347357E-05  1.20249005E-02
  255   --   --    ??   --  --   1.35310369E+00  1.05330449E-02 -1.73808664E-05  1.05340918E-02
  256   --   --    ??   --  --   2.19923272E+00  1.70377016E-02 -2.23776240E-05  1.70512464E-02
  257   --   --    ??   --  --   2.66916992E+00  2.07329601E-02 -5.83907426E-05  2.07394907E-02
  258   --   --    ??   --  --   1.04039975E+01  7.97182187E-02 -9.10361512E-04  7.97119616E-02
  259   --   --    ??   --  --   2.28752502E+00  1.77704252E-02 -2.49758228E-05  1.77683505E-02
  260   --   --    ??   --  --   1.50207944E+01  1.15662910E-01 -1.49285415E-03  1.15674015E-01
  261   --   --    ??   --  --   4.74170784E+00  3.68213199E-02 -1.18392012E-04  3.68094783E-02
  262   --   --    ??   --  --   2.18674289E+00  1.71102218E-02 -2.88163578E-05  1.71041708E-02
  263   --   --    ??   --  --   2.24709537E+00  1.74392087E-02 -2.57340278E-05  1.74384662E-02
  264   --   --    ??   --  --   1.83571837E+00  1.41749345E-02  2.25559467E-03  1.41665665E-02
  265   --   --    ??   --  --   3.10832976E+00  2.42364819E-02 -3.15561136E-05  2.42227178E-02
  266   --   --    ??   --  --   5.46430429E+00  4.23154301E-02 -1.75845686E-05  4.23084262E-02
  267   --   --    ??   --  --   1.99504234E+00  1.56409067E-02 -3.37464388E-05  1.56556843E-02
  268   --   --    ??   --  --   2.44206033E+01  1.87231198E-01 -1.65078152E-03  1.87316007E-01
  269   --   --    ??   --  --   4.41455601E+00  3.44876462E-02 -4.17622908E-05  3.44909150E-02
  270   --   --    ??   --  --   3.16643950E+00  2.48077350E-02 -1.88840520E-05  2.47862558E-02
  271   --   --    ??   --  --   2.40571932E+00  1.86926225E-02 -1.46434581E-05  1.86827451E-02
  272   --   --    ??   --  --   1.73520982E+00  1.34178303E-02 -1.12562904E-05  1.34161297E-02
  273   --   --    ??   --  --   1.10134666E+00  8.61415102E-03 -1.07446265E-05  8.61324799E-03
  274   --   --    ??   --  --   7.49359993E-01  5.85557072E-03 -1.50610215E-05  5.85129723E-03
  275   --   --    ??   --  --   8.15205816E+00  6.29088198E-02  1.83960841E-04  6.29502826E-02
  276   --   --    ??   --  --   2.29345991E+00  1.78058586E-02 -1.65853364E-05  1.77969449E-02
  277   --   --    ??   --  --   4.16297481E-01  3.24528748E-03 -4.67527306E-06  3.24596914E-03
  278   --   --    ??   --  --   1.22721048E+01  9.47532835E-02  1.04376525E-03  9.47985941E-02
  279   --   --    ??   --  --   2.61006191E+00  2.03871330E-02 -3.06047249E-05  2.03852169E-02
  280   --   --    ??   --  --   3.39147955E+00  2.65088775E-02 -1.38327163E-05  2.65413936E-02
  281   --   --    ??   --  --   1.32076250E+01  1.01409604E-01  2.02926573E-03  1.01448526E-01
  282   --   --    ??   --  --   4.67206948E+00  3.61988931E-02 -6.37011340E-05  3.61841138E-02
  283   --   --    ??   --  --   3.61360732E+00  2.80549209E-02 -2.63004829E-04  2.80637362E-02
  284   --   --    ??   --  --   2.80471067E+00  2.17579854E-02 -3.40675828E-05  2.17662757E-02
  285   --   --    ??   --  --   6.45414049E+00  4.96987188E-02  6.31785794E-03  4.96976879E-02
  286   --   --    ??   --  --   4.93261976E+00  3.82944396E-02 -1.86324158E-05  3.82762146E-02
  287   --   --    ??   --  --   3.24853911E+00  2.53818898E-02 -2.21523591E-05  2.53780172E-02
  288   --   --    ??   --  --   2.23072125E+00  1.72245296E-02  4.17489290E-03  1.72397211E-02
  289   --   --    ??   --  --   2.77228750E+00  2.14188999E-02 -7.97302774E-05  2.14148207E-02
  290   --   --    ??   --  --   2.31948544E+00  1.80770959E-02 -2.48844220E-05  1.80789285E-02
  291   --   --    ??   --  --   2.09427924E+01  1.62003809E-01  3.36326284E-03  1.61946132E-01
  292   --   --    ??   --  --   2.00432319E+00  1.55914013E-02 -1.44160607E-05  1.55950147E-02
  293   --   --    ??   --  --   5.95623556E+00  4.62375699E-02 -1.73049609E-04  4.62156384E-02
  294   --   --    ??   --  --   1.14311498E+00  8.93244408E-03 -1.45992300E-05  8.93956548E-03
  295   --   --    ??   --  --   4.27268239E+00  3.31076541E-02 -2.47795136E-05  3.30929461E-02
  296   --   --    ??   --  --   1.75531603E+00  1.36500900E-02 -1.81131461E-05  1.36441142E-02
  297   --   --    ??   --  --   2.46820160E+00  1.92163817E-02 -2.28468059E-05  1.92161375E-02
  298   --   --    ??   --  --   1.85134282E+01  1.41883494E-01 -1.75487604E-04  1.41880180E-01
  299   --   --    ??   --  --   3.22687321E+00  2.51048331E-02 -1.07905712E-05  2.51035646E-02
  300   --   --    ??   --  --   5.41962101E+00  4.21942810E-02 -3.09017052E-05  4.21819685E-02
  301   --   --    ??   --  --   2.38575796E+00  1.84739117E-02 -2.58428373E-05  1.84776514E-02
  302   --   --    ??   --  --   5.45543080E+00  4.20544429E-02 -1.01173310E-04  4.20784037E-02
  303   --   --    ??   --  --   1.76749105E+00  1.37446694E-02 -4.27134871E-05  1.37577718E-02
  304   --   --    ??   --  --   5.20510372E+00  4.04292806E-02  3.81195868E-04  4.04736082E-02
  305   --   --    ??   --  --   2.01406132E+00  1.56396387E-02 -1.60885325E-05  1.56327437E-02
  306   --   --    ??   --  --   6.51788524E-01  5.05105493E-03  7.37301947E-07  5.04961258E-03
  307   --   --    ??   --  --   2.17866805E+01  1.65785838E-01 -8.04619687E-04  1.65808560E-01
  308   --   --    ??   --  --   2.95790642E+01  2.26398016E-01 -3.50889085E-04  2.26497194E-01
  309   --   --    ??   --  --   5.87133592E-01  4.57925618E-03 -5.62276248E-06  4.58276106E-03
  310   --   --    ??   --  --   1.12254946E+00  8.71213973E-03 -9.91624837E-06  8.71351766E-03
  311   --   --    ??   --  --   2.93811109E+00  2.28575882E-02 -3.60839539E-05  2.28812469E-02
  312   --   --    ??   --  --   3.33432251E+00  2.58588737E-02 -2.67234198E-05  2.58682979E-02
  313   --   --    ??   --  --   1.63755069E+00  1.27212145E-02 -8.55723054E-06  1.27150394E-02
  314   --   --    ??   --  --   1.61466791E+01  1.24110480E-01  1.64498020E-03  1.24062838E-01
  315   --   --    ??   --  --   3.37326422E+00  2.63199552E-02 -1.20705196E-05  2.63020639E-02
  316   --   --    ??   --  --   1.22022451E+00  9.53139279E-03 -1.45339025E-05  9.52716771E-03
  317   --   --    ??   --  --   1.54759489E+00  1.20088200E-02 -1.62473478E-05  1.20087010E-02
  318   --   --    ??   --  --   4.37780894E+00  3.38428646E-02  2.99173876E-05  3.38361293E-02
  319   --   --    ??   --  --   1.79565786E+00  1.39845664E-02 -9.06472427E-06  1.39841559E-02
  320   --   --    ??   --  --   4.45248528E+00  3.45618807E-02 -3.69562580E-05  3.45434129E-02
  321   --   --    ??   --  --   2.14738156E+00  1.65513454E-02 -5.69799666E-04  1.65447982E-02
  322   --   --    ??   --  --   3.01891912E+00  2.34403467E-02 -2.69192706E-05  2.34264255E-02
  323   --   --    ??   --  --   3.35452297E+00  2.61541640E-02 -1.26689463E-05  2.61861823E-02
  324   --   --    ??   --  --   1.56888946E+00  1.21666231E-02 -9.14245357E-06  1.21670778E-02
  325   --   --    ??   --  --   1.36830101E+00  1.06472774E-02 -1.83835150E-05  1.06439478E-02
  326   --   --    ??   --  --   5.71572792E+00  4.40592748E-02 -2.11184913E-04  4.40882369E-02
  327   --   --    ??   --  --   3.50555939E+00  2.71477903E-02  1.42221122E-04  2.71504709E-02
  328   --   --    ??   --  --   2.22726138E+00  1.71861177E-02 -5.36652085E-04  1.72045676E-02
  329   --   --    ??   --  --   2.78367080E-01  2.15902831E-03 -1.54133918E-06  2.16073609E-03
  330   --   --    ??   --  --   2.44737484E+00  1.87852154E-02  8.99435801E-04  1.87867534E-02
  331   --   --    ??   --  --   7.66499390E+00  5.87404841E-02  7.80401408E-04  5.87583992E-02
  332   --   --    ??   --  --   2.06271343E+01  1.59343774E-01  4.93747648E-04  1.59418526E-01
  333   --   --    ??   --  --   1.32829193E+01  1.01909856E-01 -1.63934526E-03  1.01953883E-01
  334   --   --    ??   --  --   4.79993045E+00  3.72669851E-02 -1.95107952E-04  3.72464594E-02
  335   --   --    ??   --  --   1.05226052E+01  8.12443128E-02  1.52152469E-03  8.12710064E-02
  336   --   --    ??   --  --   9.65207516E+00  7.37512537E-02  6.64272424E-04  7.37780565E-02
  337   --   --    ??   --  --   1.94342633E+00  1.51025236E-02 -9.27843875E-06  1.50978001E-02
  338   --   --    ??   --  --   3.42840706E+00  2.65278666E-02 -1.22856434E-03  2.65302088E-02
  339   --   --    ??   --  --   1.35075334E+00  1.03881823E-02 -1.28977554E-03  1.03859892E-02
  340   --   --    ??   --  --   2.91301832E+00  2.26454543E-02 -3.00644760E-05  2.26344901E-02
  341   --   --    ??   --  --   1.07442036E+00  8.37647237E-03 -1.23959425E-05  8.37293496E-03
  342   --   --    ??   --  --   1.22536465E+00  9.42172428E-03  2.35936682E-04  9.41846035E-03
  343   --   --    ??   --  --   3.13587542E+00  2.43424643E-02 -1.51546937E-05  2.43686204E-02
  344   --   --    ??   --  --   2.52525793E+00  1.95279306E-02 -2.52463817E-05  1.95315279E-02
  345   --   --    ??   --  --   8.02279410E+00  6.15669169E-02  3.88182420E-05  6.16108583E-02
  346   --   --    ??   --  --   3.75696057E+00  2.90612749E-02 -6.53142799E-04  2.90648340E-02
  347   --   --    ??   --  --   6.41227935E-01  4.95732242E-03 -6.48943446E-06  4.95654267E-03
  348   --   --    ??   --  --   2.17235573E+00  1.67802932E-02 -1.76356586E-05  1.67763242E-02
  349   --   --    ??   --  --   2.06024542E-01  1.59238550E-03 -2.55320040E-06  1.59173452E-03
  350   --   --    ??   --  --   1.83838731E+00  1.41314753E-02 -1.04138733E-03  1.41328165E-02
  351   --   --    ??   --  --   8.92390738E+00  6.88021900E-02 -1.12904910E-04  6.88011278E-02
  352   --   --    ??   --  --   1.00880468E+01  7.77811995E-02 -1.78975315E-04  7.77858440E-02
  353   --   --    ??   --  --   7.42907383E+00  5.70653234E-02  1.22074522E-02  5.70840335E-02
  354   --   --    ??   --  --   3.78762652E+00  2.92110617E-02  3.38349915E-04  2.92162432E-02
  355   --   --    ??   --  --   4.23496649E+00  3.27147909E-02  3.64724607E-04  3.27059552E-02
  356   --   --    ??   --  --   1.29616755E+00  1.00835335E-02 -1.66725506E-05  1.00777087E-02
  357   --   --    ??   --  --   1.07440116E+00  8.36168576E-03 -1.32820741E-05  8.36828270E-03
  358   --   --    ??   --  --   2.09005911E+00  1.61527943E-02 -1.95465681E-05  1.61521171E-02
  359   --   --    ??   --  --   1.79149862E+00  1.39014557E-02 -1.14059766E-05  1.39164968E-02
  360   --   --    ??   --  --   6.64303003E-01  5.16417305E-03 -7.13249913E-06  5.16327147E-03
  361   --   --    ??   --  --   1.29505875E+00  9.96006505E-03  4.56935681E-04  9.96633028E-03
  362   --   --    ??   --  --   1.63569131E+01  1.24601567E-01  1.03165668E-03  1.24601831E-01
  363   --   --    ??   --  --   3.12745966E+00  2.41247436E-02  6.43184540E-05  2.41363036E-02
  364   --   --    ??   --  --   1.67760803E+00  1.30962233E-02 -1.57496975E-05  1.31096461E-02
  365   --   --    ??   --  --   8.83519915E+00  6.81128554E-02 -1.67270058E-04  6.81589484E-02
  366   --   --    ??   --  --   2.64183041E+00  2.03955726E-02 -1.84229072E-05  2.04043993E-02
  367   --   --    ??   --  --   8.27949115E-01  6.38251553E-03 -1.25064702E-05  6.38272509E-03
  368   --   --    ??   --  --   4.78771846E+00  3.68820699E-02 -7.46536341E-05  3.68748348E-02
  369   --   --    ??   --  --   2.43991564E+00  1.89197124E-02  1.37746211E-04  1.89273310E-02
  370   --   --    ??   --  --   1.12456741E+01  8.66907080E-02  2.82641945E-03  8.66900514E-02
  371   --   --    ??   --  --   8.27051150E+00  6.36310611E-02 -1.73352200E-04  6.36336405E-02
  372   --   --    ??   --  --   2.71958815E+00  2.09633310E-02 -9.48580134E-05  2.09730689E-02
  373   --   --    ??   --  --   1.31680302E+00  1.00917533E-02 -1.20436721E-03  1.00877041E-02
  374   --   --    ??   --  --   1.32140269E+00  1.01340606E-02  2.57945673E-04  1.01330715E-02
  375   --   --    ??   --  --   1.23430477E+00  9.53562485E-03 -1.69821827E-05  9.53820036E-03
  376   --   --    ??   --  --   7.74512974E+00  5.96368130E-02 -3.29272810E-04  5.96761626E-02
  377   --   --    ??   --  --   1.67104330E+01  1.27288668E-01 -5.77239273E-04  1.27309585E-01
  378   --   --    ??   --  --   1.77677231E+00  1.36765120E-02  1.20573748E-03  1.36784120E-02
  379   --   --    ??   --  --   2.17733094E+01  1.65633698E-01 -2.48536451E-03  1.65632118E-01
  380   --   --    ??   --  --   1.37414334E+01  1.04937299E-01 -1.04154835E-03  1.04936420E-01
  381   --   --    ??   --  --   2.91157021E+00  2.24481573E-02 -3.06715504E-04  2.24549223E-02
  382   --   --    ??   --  --   2.04559840E+00  1.56821520E-02  4.36948521E-03  1.56850065E-02
  383   --   --    ??   --  --   8.27464480E-01  6.37596651E-03 -3.01128054E-05  6.37361178E-03
  384   --   --    ??   --  --   2.63836916E+00  2.03270002E-02 -1.26033737E-04  2.03264642E-02
  385   --   --    ??   --  --   1.81656301E+00  1.40470345E-02 -2.20222053E-07  1.40518473E-02
  386   --   --    ??   --  --   1.04217216E+00  8.09066769E-03 -1.11819413E-05  8.09672530E-03
  387   --   --    ??   --  --   1.15828072E+00  8.98237238E-03  1.15086941E-04  8.98472377E-03
  388   --   --    ??   --  --   4.90257348E+00  3.80167585E-02 -1.28634166E-04  3.80183799E-02
  389   --   --    ??   --  --   9.07125127E+00  6.97076234E-02 -1.71893411E-03  6.97106357E-02
  390   --   --    ??   --  --   2.01853784E+00  1.55692408E-02 -1.31120260E-05  1.55623488E-02
  391   --   --    ??   --  --   9.71196589E-01  7.51522784E-03 -2.71514815E-06  7.51438305E-03
  392   --   --    ??   --  --   3.56467450E+00  2.74426109E-02  2.62449056E-04  2.74522870E-02
  393   --   --    ??   --  --   2.91025860E+00  2.25654141E-02  2.83939433E-04  2.25810111E-02
  394   --   --    ??   --  --   9.95542742E+00  7.65134034E-02 -7.04797141E-03  7.65229154E-02
  395   --   --    ??   --  --   2.72294819E+00  2.10760210E-02  2.03149259E-04  2.10772764E-02
  396   --   --    ??   --  --   1.43548532E+00  1.11280901E-02 -1.99353703E-05  1.11283804E-02
  397   --   --    ??   --  --   3.75145980E+00  2.89469607E-02 -1.56475971E-03  2.89449565E-02
  398   --   --    ??   --  --   6.06803419E+00  4.63490447E-02  2.59276033E-06  4.63580636E-02
  399   --   --    ??   --  --   1.24053923E+00  9.62929904E-03  1.09885987E-06  9.62931625E-03
  400   --   --    ??   --  --   9.32928215E+00  7.13859674E-02 -1.17621835E-02  7.14181064E-02
  401   --   --    ??   --  --   9.93105967E-01  7.66641816E-03  2.07772200E-04  7.66787875E-03
  402   --   --    ??   --  --   3.36259228E+00  2.60068381E-02  4.10371587E-05  2.60259136E-02
  403   --   --    ??   --  --   2.10838538E+00  1.62723649E-02  2.22041007E-06  1.62674503E-02
  404   --   --    ??   --  --   2.45423116E+00  1.88897026E-02 -9.24423376E-06  1.88965760E-02
  405   --   --    ??   --  --   3.56019396E+00  2.73235943E-02 -4.18706839E-04  2.73206480E-02
  406   --   --    ??   --  --   3.10387194E+00  2.39328649E-02 -1.97799336E-05  2.39423829E-02
  407   --   --    ??   --  --   2.14516170E+00  1.66584609E-02 -2.14225631E-05  1.66680753E-02
  408   --   --    ??   --  --   4.17032330E+00  3.22748335E-02 -2.28780356E-05  3.22812891E-02
  409   --   --    ??   --  --   1.85413086E+00  1.43448843E-02 -1.84115008E-05  1.43458880E-02
  410   --   --    ??   --  --   1.31430703E+00  1.01483988E-02  2.07678776E-03  1.01474418E-02
  411   --   --    ??   --  --   2.19583498E+00  1.69512976E-02  3.81657395E-07  1.69578597E-02
  412   --   --    ??   --  --   4.22502122E+00  3.26640179E-02 -3.02452431E-05  3.26795471E-02
  413   --   --    ??   --  --   1.18205250E+00  9.10074749E-03 -1.24754883E-05  9.10459879E-03
  414   --   --    ??   --  --   5.05563441E-01  3.90743813E-03 -1.19232187E-05  3.90704373E-03
  415   --   --    ??   --  --   8.71312174E-01  6.75464160E-03 -6.67724153E-06  6.75440517E-03
  416   --   --    ??   --  --   2.08239324E+00  1.59107695E-02  5.90291220E-04  1.59147604E-02
  417   --   --    ??   --  --   1.44443555E+00  1.11662334E-02  6.59866790E-05  1.11672070E-02
  418   --   --    ??   --  --   2.96830820E+00  2.28187987E-02 -2.43729306E-05  2.28193080E-02
  419   --   --    ??   --  --   4.91687799E+00  3.79686098E-02 -5.74503101E-05  3.79865660E-02
  420   --   --    ??   --  --   2.38410358E+00  1.84269664E-02 -2.36385807E-05  1.84270911E-02
  421   --   --    ??   --  --   3.61559507E+00  2.78074953E-02 -3.71246550E-05  2.78107287E-02
  422   --   --    ??   --  --   7.23419308E-01  5.57124845E-03 -1.03999783E-06  5.57312355E-03
  423   --   --    ??   --  --   5.93494020E-01  4.56209657E-03 -2.05280326E-06  4.56118928E-03
  424   --   --    ??   --  --   4.84883755E+00  3.74496649E-02 -2.68695532E-05  3.74353874E-02
  425   --   --    ??   --  --   1.63662421E+00  1.27139841E-02 -1.15917188E-05  1.27155509E-02
  426   --   --    ??   --  --   4.05729868E+00  3.12590082E-02 -9.93173709E-06  3.12650373E-02
  427   --   --    ??   --  --   3.49132647E+00  2.68584383E-02 -7.77163396E-05  2.68733168E-02
  428   --   --    ??   --  --   1.79906128E+00  1.39677456E-02 -1.48200251E-05  1.39671154E-02
  429   --   --    ??   --  --   3.57854592E+00  2.76634112E-02 -2.21726732E-05  2.76802961E-02
  430   --   --    ??   --  --   1.73332087E+00  1.33641928E-02 -4.21829362E-06  1.33686062E-02
  431   --   --    ??   --  --   2.61968492E-01  2.01531989E-03 -2.64482799E-06  2.01616736E-03
  432   --   --    ??   --  --   4.21784716E+00  3.25459896E-02 -1.67549401E-05  3.25254820E-02
  433   --   --    ??   --  --   2.83674780E+00  2.17878988E-02 -6.90422072E-05  2.17891910E-02
  434   --   --    ??   --  --   1.13670811E+00  8.72273392E-03 -4.83017551E-04  8.71818454E-03
  435   --   --    ??   --  --   1.38163546E+00  1.06309268E-02 -2.45907291E-04  1.06320959E-02
  436   --   --    ??   --  --   1.17767559E+00  9.12692354E-03 -3.00195751E-06  9.12448681E-03
  437   --   --    ??   --  --   4.79251150E+00  3.67192054E-02 -1.31285078E-04  3.67170256E-02
  438   --   --    ??   --  --   1.36409329E+00  1.05337869E-02 -2.94486475E-06  1.05411734E-02
  439   --   --    ??   --  --   3.25692182E-01  2.50809324E-03 -2.27485197E-06  2.50881908E-03
  440   --   --    ??   --  --   3.02336538E+00  2.33075914E-02 -3.09389423E-05  2.33246155E-02
  441   --   --    ??   --  --   2.31297766E+00  1.77870095E-02 -1.52478158E-04  1.78023645E-02
  442   --   --    ??   --  --   2.50920093E+00  1.93640981E-02 -1.55167752E-05  1.93766536E-02
  443   --   --    ??   --  --   1.73715782E+00  1.34980248E-02 -1.66917727E-05  1.34991647E-02
  444   --   --    ??   --  --   3.76148435E+00  2.88928444E-02 -3.43116907E-05  2.88967879E-02
  445   --   --    ??   --  --   6.16439403E-01  4.76531435E-03 -1.11530676E-05  4.76937195E-03
  446   --   --    ??   --  --   2.54382807E+00  1.96335843E-02 -2.71631538E-05  1.96370454E-02
  447   --   --    ??   --  --   3.54791169E+00  2.72419474E-02  3.38974954E-05  2.72639123E-02
  448   --   --    ??   --  --   1.42860441E+00  1.10311967E-02 -5.80443777E-06  1.10392486E-02
  449   --   --    ??   --  --   1.87431504E+00  1.45474789E-02 -1.54026899E-05  1.45466396E-02
  450   --   --    ??   --  --   5.20022246E-01  4.00661082E-03 -1.80458578E-06  4.00778447E-03
  451   --   --    ??   --  --   2.40543896E+00  1.85839085E-02 -2.06250148E-05  1.85957322E-02
  452   --   --    ??   --  --   4.61949665E-01  3.55943592E-03  1.02381743E-04  3.55961248E-03
  453   --   --    ??   --  --   1.13524457E+00  8.79168239E-03 -5.00033059E-06  8.79382939E-03
  454   --   --    ??   --  --   1.02442427E+00  7.87172741E-03 -1.12848534E-06  7.87347424E-03
  455   --   --    ??   --  --   5.02234628E+00  3.85536367E-02  1.93103834E-04  3.85538733E-02
  456   --   --    ??   --  --   3.63859526E+00  2.79928764E-02  1.83871286E-05  2.79975869E-02
  457   --   --    ??   --  --   1.68867182E+00  1.29474432E-02  7.21159554E-04  1.29477569E-02
  458   --   --    ??   --  --   1.82618171E+00  1.41711555E-02 -4.73217787E-06  1.41724070E-02
  459   --   --    ??   --  --   2.12225326E+00  1.63879600E-02 -7.82804676E-06  1.63962385E-02
  460   --   --    ??   --  --   2.11147350E+00  1.63008334E-02 -2.37254496E-05  1.63045500E-02
  461   --   --    ??   --  --   3.23961451E+00  2.49766996E-02  1.14219526E-05  2.49791175E-02
  462   --   --    ??   --  --   1.45740955E+00  1.12077396E-02 -1.00031265E-05  1.12060691E-02
  463   --   --    ??   --  --   9.96598728E-01  7.66964197E-03  1.54393067E-03  7.67424142E-03
  464   --   --    ??   --  --   9.54369897E-01  7.37931207E-03 -1.23821709E-05  7.38008004E-03
  465   --   --    ??   --  --   4.35771097E-01  3.34896795E-03 -4.07240544E-06  3.34740844E-03
  466   --   --    ??   --  --   9.28076654E-01  7.18128492E-03 -1.45482935E-05  7.17705833E-03
  467   --   --    ??   --  --   5.99988047E-01  4.60817353E-03 -5.08831238E-06  4.60772859E-03
  468   --   --    ??   --  --   1.48624955E-01  1.15034163E-03  2.55415389E-06  1.15024945E-03
  469   --   --    ??   --  --   1.18654887E+00  9.09270904E-03  8.96122972E-04  9.09255086E-03
  470   --   --    ??   --  --   2.20738334E+00  1.69311802E-02 -1.73595960E-05  1.69284511E-02
  471   --   --    ??   --  --   2.48096115E+00  1.90271151E-02 -1.95342898E-05  1.90311276E-02
  472   --   --    ??   --  --   2.46537905E+00  1.90187835E-02 -2.76809854E-05  1.90223940E-02
  473   --   --    ??   --  --   5.40627173E+00  4.14882506E-02  1.70294306E-05  4.14934148E-02
  474   --   --    ??   --  --   5.86120415E-01  4.50490441E-03 -8.71504906E-06  4.50535028E-03
  475   --   --    ??   --  --   2.49648705E+00  1.90008018E-02  2.21606615E-03  1.90071536E-02
  476   --   --    ??   --  --   3.32524127E+00  2.55952133E-02 -1.27296114E-05  2.56143651E-02
  477   --   --    ??   --  --   2.55420835E+00  1.96951892E-02 -2.43719495E-05  1.96954519E-02
  478   --   --    ??   --  --   5.74873388E+00  4.40852212E-02 -3.13440675E-04  4.40904252E-02
  479   --   --    ??   --  --   2.72074082E+00  2.06712984E-02  6.06387266E-03  2.06719027E-02
  480   --   --    ??   --  --   4.38865897E+00  3.36462286E-02 -4.93769396E-05  3.36706451E-02
  481   --   --    ??   --  --   2.08631557E+00  1.59989162E-02 -1.66720779E-05  1.60000242E-02
  482   --   --    ??   --  --   2.36550230E+00  1.82512148E-02 -1.47822230E-05  1.82489713E-02
  483   --   --    ??   --  --   2.52895067E+00  1.93819047E-02  2.25909489E-05  1.93881265E-02
  484   --   --    ??   --  --   1.68940088E+00  1.29797857E-02 -1.97807520E-05  1.29807824E-02
  485   --   --    ??   --  --   3.28129329E+00  2.51747343E-02 -2.16801996E-05  2.51827801E-02
  486   --   --    ??   --  --   3.84809182E+00  2.96084450E-02  5.72037294E-04  2.95974292E-02
  487   --   --    ??   --  --   1.89595867E+00  1.45356412E-02  5.91890945E-04  1.45448497E-02
  488   --   --    ??   --  --   1.01965318E+00  7.85242579E-03 -4.87873018E-06  7.85568345E-03
  489   --   --    ??   --  --   3.03372007E+00  2.33873238E-02 -1.30062906E-05  2.33896608E-02
  490   --   --    ??   --  --   9.19473318E-01  7.10368443E-03 -9.86084982E-06  7.10297547E-03
  491   --   --    ??   --  --   1.13910176E+00  8.80219798E-03 -3.03738291E-06  8.80241737E-03
  492   --   --    ??   --  --   4.37657538E-01  3.35780408E-03 -7.00402833E-06  3.35817298E-03
  493   --   --    ??   --  --   1.87819206E+00  1.45542400E-02 -8.78990752E-06  1.45614665E-02
  494   --   --    ??   --  --   3.66588097E+00  2.82730308E-02 -2.23505128E-05  2.82881841E-02
  495   --   --    ??   --  --   1.99811805E+00  1.53887664E-02 -6.44531508E-05  1.53916350E-02
  496   --   --    ??   --  --   6.98445318E-01  5.36555867E-03 -5.17232370E-06  5.36621684E-03
  497   --   --    ??   --  --   1.34474546E+00  1.03577005E-02 -3.63629994E-05  1.03578506E-02
  498   --   --    ??   --  --   1.12803228E+00  8.70000625E-03 -1.50792352E-05  8.70104480E-03
  499   --   --    ??   --  --   1.26762337E+00  9.76835257E-03 -1.30240057E-06  9.77012067E-03
  500   --   --    ??   --  --   2.76311806E+00  2.11731268E-02  7.37803973E-05  2.11685473E-02
  501   --   --    ??   --  --   3.61411961E+00  2.76979983E-02 -3.03575335E-06  2.77066922E-02
  502   --   --    ??   --  --   1.56360604E+00  1.21199467E-02 -1.49990610E-05  1.21267585E-02
  503   --   --    ??   --  --   1.02970775E+00  7.91310217E-03 -2.56423498E-06  7.91387855E-03
  504   --   --    ??   --  --   2.46591313E-01  1.89597354E-03  1.64131129E-06  1.89634856E-03
  505   --   --    ??   --  --   1.44433101E+00  1.11198925E-02 -1.41482827E-05  1.11197337E-02
  506   --   --    ??   --  --   3.64896538E+00  2.74609657E-02 -9.18613192E-03  2.74611583E-02
  507   --   --    ??   --  --   1.08621865E+00  8.36563909E-03 -7.57939351E-05  8.36575138E-03
  508   --   --    ??   --  --   9.53966690E-01  7.29951266E-03 -7.20175591E-06  7.30181822E-03
  509   --   --    ??   --  --   1.67569776E+00  1.28820706E-02  3.22782130E-05  1.28775656E-02
  510   --   --    ??   --  --   1.39549871E+00  1.07490487E-02  1.06514641E-05  1.07507354E-02
  511   --   --    ??   --  --   1.47716006E+00  1.13764841E-02 -6.73689693E-06  1.13781568E-02
  512   --   --    ??   --  --   1.51424722E+00  1.16414781E-02 -1.28747734E-05  1.16487928E-02
  513   --   --    ??   --  --   5.93396305E-01  4.55487252E-03  2.58287303E-06  4.55596971E-03
  514   --   --    ??   --  --   8.45782209E-01  6.51318357E-03 -1.43732010E-05  6.51417871E-03
  515   --   --    ??   --  --   2.37264057E+00  1.82420353E-02 -1.49292423E-05  1.82525879E-02
  516   --   --    ??   --  --   2.52498887E+00  1.94192861E-02 -1.51580968E-05  1.94200263E-02
  517   --   --    ??   --  --   2.28364843E+00  1.75165901E-02 -9.18312284E-06  1.75259047E-02
  518   --   --    ??   --  --   1.44702004E+00  1.11375474E-02 -1.53516098E-06  1.11396325E-02
  519   --   --    ??   --  --   1.51676209E+00  1.16121185E-02 -1.04198779E-05  1.16204437E-02
  520   --   --    ??   --  --   1.48524140E+00  1.14289061E-02 -9.56200776E-06  1.14287081E-02
  521   --   --    ??   --  --   5.10990039E-01  3.89234936E-03 -1.88510307E-04  3.89466154E-03
  522   --   --    ??   --  --   4.32645420E-01  3.32264784E-03 -1.35835188E-05  3.32419836E-03
  523   --   --    ??   --  --   3.26279904E-01  2.50203470E-03 -3.00906368E-06  2.50309749E-03
  524   --   --    ??   --  --   1.02061529E+00  7.83340977E-03 -8.32658930E-06  7.83432088E-03
  525   --   --    ??   --  --   1.82932585E+00  1.39986320E-02 -2.66205760E-04  1.40039289E-02
  526   --   --    ??   --  --   2.16948527E+00  1.66528094E-02  6.39105798E-04  1.66519441E-02
  527   --   --    ??   --  --   9.93581038E-01  7.66399050E-03 -1.35935262E-05  7.66454656E-03
  528   --   --    ??   --  --   9.33876912E-01  7.14367613E-03 -3.96700922E-06  7.14586386E-03
  529   --   --    ??   --  --   1.38375421E+00  1.06052016E-02 -3.61574922E-05  1.06061917E-02
  530   --   --    ??   --  --   5.18157444E-01  3.95923951E-03 -1.55703604E-03  3.95989483E-03
  531   --   --    ??   --  --   2.33082592E+00  1.78819134E-02 -2.94562787E-05  1.78810745E-02
  532   --   --    ??   --  --   3.47427938E+00  2.66562198E-02 -4.28160151E-05  2.66517510E-02
  533   --   --    ??   --  --   9.42904663E-01  7.26939768E-03 -1.62320799E-05  7.27038084E-03
  534   --   --    ??   --  --   3.04948854E+00  2.33224882E-02  2.90122648E-04  2.33178180E-02
  535   --   --    ??   --  --   1.73316186E+00  1.33078442E-02 -1.20604081E-05  1.33100108E-02
  536   --   --    ??   --  --   1.35414817E+00  1.03748646E-02 -1.77105744E-05  1.03744921E-02
  537   --   --    ??   --  --   4.83759309E-01  3.70131042E-03 -1.43432405E-03  3.70256020E-03
  538   --   --    ??   --  --   2.58886900E+00  1.97689787E-02 -2.07517726E-05  1.97776138E-02
  539   --   --    ??   --  --   1.33086065E+00  1.01897936E-02  6.59185206E-06  1.01895550E-02
  540   --   --    ??   --  --   1.25952331E+00  9.66922804E-03 -1.67193868E-03  9.67514067E-03
  541   --   --    ??   --  --   1.60929162E+00  1.23098737E-02 -5.23162408E-04  1.23127722E-02
  542   --   --    ??   --  --   1.23301879E+01  9.40053835E-02  1.43713745E-04  9.40281695E-02
  543   --   --    ??   --  --   5.31887369E-01  4.05653588E-03 -1.09229324E-03  4.05665060E-03
  544   --   --    ??   --  --   4.06876546E-01  3.11550511E-03 -2.05899866E-05  3.11556288E-03
  545   --   --    ??   --  --   2.96509732E+00  2.26444901E-02 -2.75746810E-05  2.26413012E-02
  546   --   --    ??   --  --   4.25019736E+00  3.25152262E-02  1.53485763E-03  3.25185361E-02
  547   --   --    ??   --  --   4.85124440E-01  3.69350220E-03 -5.07873739E-06  3.69511902E-03
  548   --   --    ??   --  --   1.44997570E+00  1.11171655E-02  2.10185092E-06  1.11241735E-02
  549   --   --    ??   --  --   2.12632156E+00  1.62261480E-02  4.71909681E-05  1.62348904E-02
  550   --   --    ??   --  --   2.55952978E+00  1.95448655E-02 -1.66097200E-05  1.95534493E-02
  551   --   --    ??   --  --   2.64799073E+00  2.03149094E-02 -1.07653985E-05  2.03169779E-02
  552   --   --    ??   --  --   6.08270731E-01  4.72473988E-03 -3.11185078E-06  4.72317311E-03
  553   --   --    ??   --  --   3.21296810E-01  2.45382216E-03 -2.78281900E-06  2.45410888E-03
  554   --   --    ??   --  --   2.24127379E+00  1.71349239E-02  1.08889170E-04  1.71380465E-02
  555   --   --    ??   --  --   1.59491596E+00  1.22121138E-02 -7.18319902E-06  1.22133897E-02
  556   --   --    ??   --  --   1.42493605E-01  1.09028335E-03  9.61191372E-07  1.09044858E-03
  557   --   --    ??   --  --   2.61349567E+00  1.99128595E-02 -1.11143202E-05  1.99111630E-02
  558   --   --    ??   --  --   6.04249538E-01  4.60497695E-03 -4.35397731E-06  4.60578657E-03
  559   --   --    ??   --  --   1.46897621E-01  1.12361028E-03 -4.78209559E-06  1.12366153E-03
  560   --   --    ??   --  --   8.69235425E+00  6.61823296E-02 -1.43007997E-03  6.61981629E-02
  561   --   --    ??   --  --   1.09971010E+00  8.37939074E-03 -1.24092046E-05  8.37918477E-03
  562   --   --    ??   --  --   2.51233888E-01  1.91924902E-03 -1.50073083E-06  1.92003351E-03
  563   --   --    ??   --  --   1.80391736E+00  1.38641659E-02 -1.25453268E-06  1.38714530E-02
  564   --   --    ??   --  --   1.76984669E+00  1.34807020E-02 -2.07788177E-04  1.34829329E-02
  565   --   --    ??   --  --   8.55533884E-01  6.52928377E-03 -4.36024351E-05  6.53082042E-03
  566   --   --    ??   --  --   2.05883334E-01  1.57215178E-03  2.78011058E-03  1.57441094E-03
  567   --   --    ??   --  --   5.04993096E-01  3.84060533E-03 -8.98727071E-04  3.84562415E-03
  568   --   --    ??   --  --   3.52691410E+00  2.69586124E-02  2.16794564E-04  2.69649438E-02
  569   --   --    ??   --  --   1.68440641E+00  1.28663593E-02 -1.19049902E-05  1.28699770E-02
  570   --   --    ??   --  --   1.51610357E+00  1.14553834E-02  4.81981608E-03  1.14574461E-02
  571   --   --    ??   --  --   4.83379081E-01  3.67692372E-03  2.11914363E-03  3.67934214E-03
  572   --   --    ??   --  --   5.25673193E-01  3.99839839E-03 -1.45755694E-04  4.00438980E-03
  573   --   --    ??   --  --   5.23401244E-01  3.98112701E-03 -2.51739248E-04  3.98243827E-03
  574   --   --    ??   --  --   1.61149939E+00  1.22468738E-02 -9.29775343E-06  1.22478457E-02
  575   --   --    ??   --  --   7.08771044E-02  5.41260519E-04 -4.67294982E-06  5.41451737E-04
  576   --   --    ??   --  --   4.75381234E-01  3.61547931E-03 -3.62591728E-06  3.61635043E-03
  577   --   --    ??   --  --   9.49822359E-01  7.21390832E-03 -1.24996668E-05  7.21620446E-03
  578   --   --    ??   --  --   1.17206728E+00  8.88394963E-03 -4.67700625E-04  8.88486854E-03
  579   --   --    ??   --  --   4.58114747E-01  3.47329933E-03 -1.55061054E-03  3.47453359E-03
  580   --   --    ??   --  --   7.51062706E-01  5.71464205E-03  9.19253565E-07  5.71585802E-03
  581   --   --    ??   --  --   1.63855523E+00  1.25421076E-02 -1.03075934E-05  1.25464655E-02
  582   --   --    ??   --  --   5.94709632E-01  4.48736966E-03  3.33878005E-04  4.48678594E-03
  583   --   --    ??   --  --   1.93790810E-01  1.47418426E-03  2.02603766E-06  1.47457219E-03
  584   --   --    ??   --  --   4.78042715E-01  3.60872081E-03 -1.73338321E-03  3.61070313E-03
  585   --   --    ??   --  --   1.09846288E+00  8.38167637E-03 -1.68533520E-06  8.38607626E-03
  586   --   --    ??   --  --   5.45702094E-01  4.11734157E-03 -1.63534502E-03  4.11897347E-03
  587   --   --    ??   --  --   5.27563955E+00  3.80038982E-02 -2.90993483E-03  3.80081394E-02
  588   --   --    ??   --  --   4.13334884E-01  3.12375786E-03 -2.49927996E-03  3.12425722E-03
  589   --   --    ??   --  --   3.92158194E-01  2.98828606E-03  5.86759635E-06  2.98942456E-03
  590   --   --    ??   --  --   5.11765796E-01  3.87061806E-03  1.27971577E-03  3.87166646E-03
  591   --   --    ??   --  --   2.28955689E-01  1.72988016E-03  3.52912285E-05  1.73019110E-03
  592   --   --    ??   --  --   4.70946999E-01  3.55185510E-03 -2.17100504E-03  3.55280091E-03
  593   --   --    ??   --  --   5.52371991E-01  4.16157100E-03  1.99587761E-05  4.16213256E-03
  594   --   --    ??   --  --   4.79984660E-01  3.62001071E-03 -1.95071660E-03  3.62314639E-03
  595   --   --    ??   --  --   5.78346171E-01  4.35291193E-03  1.29442269E-03  4.35341510E-03
  596   --   --    ??   --  --   5.21649203E-01  3.92847373E-03 -4.60136453E-04  3.93023934E-03
  597   --   --    ??   --  --   5.46949223E-01  4.11144888E-03  1.50388142E-03  4.11191726E-03
  598   --   --    ??   --  --   3.00412542E+00  2.25922151E-02 -4.62874715E-03  2.26281828E-02
  599   --   --    ??   --  --   2.66337267E-01  2.00385843E-03 -4.22905032E-04  2.00423534E-03
  600   --   --    ??   --  --   2.66717206E+00  1.99971448E-02  4.05582439E-03  2.00110952E-02
  601   --   --    ??   --  --   4.78167856E-01  3.59175086E-03 -1.16154764E-03  3.59300254E-03
  602   --   --    ??   --  --   2.72728792E-01  2.04622099E-03 -2.69963326E-05  2.04734934E-03
  603   --   --    ??   --  --   5.21222692E-01  3.91249361E-03  1.23564969E-03  3.91305810E-03
  604   --   --    ??   --  --   5.53640315E-01  4.12114580E-03  4.42211906E-04  4.12137684E-03
  605   --   --    ??   --  --   2.40472235E+00  1.66651415E-02 -4.42155485E-03  1.66630297E-02
  606   --   --    ??   --  --   1.58387563E+00  1.08927103E-02 -1.97989590E-03  1.08915123E-02
  607   --   --    ??   --  --   1.74808803E+00  1.18763319E-02 -3.13513144E-03  1.18780842E-02
  608   --   --    ??   --  --   5.32880455E-01  3.59859312E-03  7.75151271E-03  3.59996927E-03
------------------------------------------------------------------------------------------------
  Sum                            6.46927772E+03  3.16040942E+02  1.13399914E-12  1.91999994E+02
```

critic2 took 14.7 s, reading the grids included, with 16 threads (AMD EPYC).

The error bar is the size of the change in each element's mean. It covers the settings, but neither the functional nor the choice of how to divide space.

| Element | First run (e) | Lighter settings (e) | ± |
| --- | --- | --- | --- |
| Li | +0.817 | +0.817 | 0.000 |
| Zr | -0.644 | -0.628 | 0.017 |
| Ti | +0.041 | -0.030 | 0.071 |

Hirshfeld's rule divides space otherwise. It shares the density at each point among the atoms in proportion to their free, neutral densities, and usually gives smaller charges. Here it was applied to the smooth valence density of the first run.

```
* Integrated atomic properties
# Integrable properties 1 to 4
# Id   cp   ncp   Name  Z   mult     Volume            Pop             Lap          electrons
  1    1    1      Li   3   --   1.38949435E+02  2.99998524E+00  1.47164352E-04  3.00010231E+00
  2    2    2      Li   3   --   1.39440185E+02  2.99972584E+00  6.98996500E-05  3.00026282E+00
  3    3    3      Li   3   --   1.40532333E+02  2.99939211E+00 -9.87109034E-05  2.99959731E+00
  4    4    4      Li   3   --   1.26901574E+02  2.99741011E+00  1.00489234E-01  2.99201148E+00
  5    5    5      Li   3   --   1.40573352E+02  2.99147275E+00  1.09358552E-02  2.99169823E+00
  6    6    6      Li   3   --   1.39090310E+02  2.99976816E+00  2.51911657E-05  3.00011952E+00
  7    7    7      Li   3   --   1.40523942E+02  2.99934110E+00 -1.32400045E-04  2.99968418E+00
  8    8    8      Li   3   --   1.40852009E+02  2.99915354E+00 -4.71453780E-05  2.99968611E+00
  9    9    9      Li   3   --   1.41376723E+02  2.99930454E+00 -5.09681297E-05  2.99977319E+00
  10   10   10     Li   3   --   1.27768933E+02  2.99373025E+00  1.03655391E-01  2.99079302E+00
  11   11   11     Li   3   --   1.40085267E+02  2.99881669E+00  1.02502996E-04  2.99940759E+00
  12   12   12     Li   3   --   1.39777748E+02  3.00016142E+00 -5.00415539E-05  3.00012981E+00
  13   13   13     Li   3   --   1.39728611E+02  2.99928861E+00  2.67043121E-05  2.99989736E+00
  14   14   14     Li   3   --   1.40385725E+02  2.99919623E+00 -9.40694478E-05  2.99966918E+00
  15   15   15     Li   3   --   1.40020071E+02  3.00003945E+00  1.47102064E-04  3.00057493E+00
  16   16   16     Li   3   --   1.40377908E+02  3.00062937E+00 -8.75450618E-06  3.00066354E+00
  17   17   17     Li   3   --   1.40593407E+02  3.00007605E+00  2.07459366E-05  2.99978891E+00
  18   18   18     Li   3   --   1.39655838E+02  2.99171048E+00  1.15705280E-02  2.99171813E+00
  19   19   19     Li   3   --   1.40623542E+02  3.00053104E+00  2.11771246E-03  3.00061724E+00
  20   20   20     Li   3   --   1.41326530E+02  2.99969864E+00 -9.70005421E-05  2.99967182E+00
  21   21   21     Li   3   --   1.39047857E+02  3.00208251E+00 -1.37994516E-04  3.00097501E+00
  22   22   22     Li   3   --   1.39242741E+02  2.99949828E+00 -3.32094937E-07  3.00001984E+00
  23   23   23     Li   3   --   1.40371996E+02  2.99969755E+00 -5.60420780E-05  2.99986360E+00
  24   24   24     Li   3   --   1.10599393E+02  2.99428299E+00  1.94355882E-01  2.98633508E+00
  25   25   25     Li   3   --   1.40382191E+02  3.00035233E+00  4.31930460E-04  2.99998995E+00
  26   26   26     Li   3   --   1.38918842E+02  2.99977516E+00  1.25107528E-04  3.00027275E+00
  27   27   27     Li   3   --   1.40243407E+02  2.99928923E+00  8.21825453E-05  2.99972470E+00
  28   28   28     Li   3   --   1.40810165E+02  3.00084729E+00 -6.75572208E-05  3.00005330E+00
  29   29   29     Li   3   --   1.41524530E+02  2.99912441E+00 -2.51107453E-04  2.99872218E+00
  30   30   30     Li   3   --   1.11782545E+02  2.99421235E+00  2.04958935E-01  2.98739164E+00
  31   31   31     Li   3   --   1.40168465E+02  3.00025376E+00 -2.09886895E-05  3.00028385E+00
  32   32   32     Li   3   --   1.39512530E+02  2.99930104E+00  4.88302651E-05  2.99954155E+00
  33   33   33     Li   3   --   1.40019051E+02  3.00007108E+00 -3.96607253E-06  3.00026001E+00
  34   34   34     Li   3   --   1.40516510E+02  2.99987443E+00  6.65840704E-05  3.00004534E+00
  35   35   35     Li   3   --   1.40033207E+02  3.00059941E+00  1.84600637E-04  3.00105313E+00
  36   36   36     Li   3   --   1.41093091E+02  2.99882722E+00  3.15563969E-05  2.99931542E+00
  37   37   37     Li   3   --   1.41102469E+02  2.99854739E+00  2.06388108E-05  2.99892027E+00
  38   38   38     Li   3   --   1.39854222E+02  3.00101012E+00  2.31224047E-03  3.00069710E+00
  39   39   39     Li   3   --   1.40624115E+02  3.00077521E+00  4.06889971E-04  3.00048582E+00
  40   40   40     Li   3   --   1.40790408E+02  2.99994070E+00  1.36393577E-04  3.00022367E+00
  41   41   41     Ti   22  --   1.36420238E+02  2.14041826E+01 -2.06797811E-01  1.20136811E+01
  42   42   42     Ti   22  --   1.21376266E+02  2.19948349E+01 -1.61015302E-01  1.19960032E+01
  43   43   43     Zr   40  --   1.49074342E+02  3.84818469E+01  1.28409748E-01  1.19978611E+01
  44   44   44     Zr   40  --   1.64673384E+02  3.85243119E+01 -6.45778078E-02  1.20275265E+01
  45   45   45     Zr   40  --   1.86361736E+02  4.11669710E+01 -1.07355918E-01  1.20161394E+01
  46   46   46     Zr   40  --   1.86150576E+02  3.87157165E+01 -2.20015633E-01  1.20087458E+01
------------------------------------------------------------------------------------------------
  Sum                            6.46927772E+03  3.20245658E+02  1.16203075E-10  1.91999998E+02
```

critic2 took 52.7 s, reading the grids included, with 16 threads (AMD EPYC).

| Element | Valence | Mean N | Hirshfeld charge (e) | Bader charge (e) |
| --- | --- | --- | --- | --- |
| Li | 3 | 2.999 | +0.001 | +0.817 |
| Zr | 12 | 12.013 | -0.013 | -0.644 |
| Ti | 12 | 12.005 | -0.005 | +0.041 |

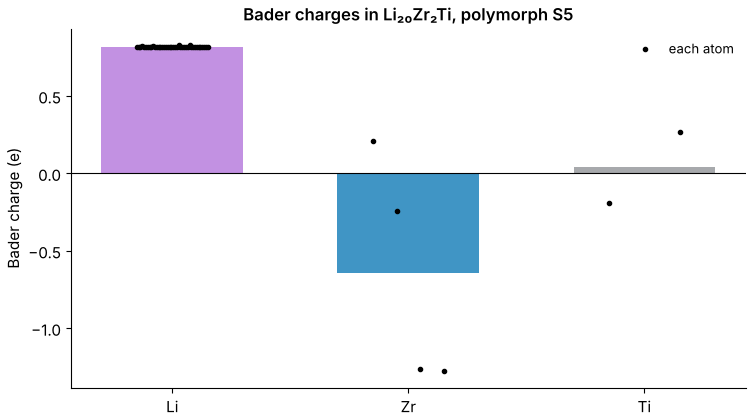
The Bader charge of each atom (dots) and each element's mean (bars).

Neighbours are pairs with no third atom in the sphere that they span, and within 1.2 times either atom's nearest distance, with each distance scaled by the two covalent radii. A contact with under a fifth of the density of the densest one between the same elements is left out, as is one whose line dips twice. Along each pair's straight line the density of all electrons was interpolated, and its least value found. That lies close to the bond critical point of an unbent bond. It is low where closed shells touch, and higher where electrons are shared. Its place divides the distance into two radii.

| Pair | Distance (Å) | In the cell | Least density (e/Å³) | First radius (Å) | Second radius (Å) |
| --- | --- | --- | --- | --- | --- |
| Zr1–Zr1 | 3.060 | 1 | 0.197 | 1.53 | 1.53 |
| Zr2–Zr2 | 3.060 | 1 | 0.208 | 1.53 | 1.53 |
| Zr3–Zr3 | 3.060 | 1 | 0.189 | 1.53 | 1.53 |
| Zr4–Zr4 | 3.060 | 1 | 0.190 | 1.53 | 1.53 |
| Zr2–Zr4 | 3.077 | 2 | 0.195 | 1.51 | 1.57 |
| Zr2–Zr4 | 3.082 | 1 | 0.194 | 1.51 | 1.57 |
| Zr2–Zr4 | 3.084 | 1 | 0.193 | 1.51 | 1.57 |
| Zr1–Zr2 | 3.161 | 1 | 0.168 | 1.55 | 1.61 |
| Zr1–Zr2 | 3.171 | 1 | 0.167 | 1.55 | 1.62 |
| Zr1–Zr4 | 3.246 | 1 | 0.175 | 1.62 | 1.62 |
| Zr1–Zr4 | 3.250 | 1 | 0.175 | 1.62 | 1.62 |
| Ti1–Ti2 | 3.020 | 1 | 0.190 | 1.51 | 1.51 |
| Ti1–Ti2 | 3.023 | 1 | 0.189 | 1.51 | 1.51 |
| Ti1–Ti1 | 3.060 | 1 | 0.188 | 1.53 | 1.53 |
| Ti2–Ti2 | 3.060 | 1 | 0.182 | 1.53 | 1.53 |
| Zr3–Ti2 | 2.910 | 1 | 0.209 | 1.51 | 1.40 |
| Zr3–Ti2 | 2.911 | 1 | 0.209 | 1.51 | 1.40 |
| Zr1–Ti1 | 2.928 | 1 | 0.199 | 1.55 | 1.38 |
| Zr1–Ti1 | 2.929 | 1 | 0.198 | 1.55 | 1.38 |
| Zr3–Ti1 | 3.039 | 2 | 0.181 | 1.61 | 1.43 |
| Zr3–Ti1 | 3.040 | 2 | 0.180 | 1.61 | 1.43 |
| Zr1–Ti2 | 3.043 | 1 | 0.173 | 1.61 | 1.43 |
| Zr1–Ti2 | 3.044 | 1 | 0.173 | 1.61 | 1.43 |
| Zr1–Ti2 | 3.046 | 1 | 0.172 | 1.61 | 1.43 |
| Zr1–Ti2 | 3.048 | 1 | 0.172 | 1.62 | 1.43 |
| Zr2–Ti2 | 3.138 | 1 | 0.172 | 1.60 | 1.54 |
| Zr2–Ti2 | 3.143 | 1 | 0.171 | 1.60 | 1.54 |
| Li30–Ti1 | 3.092 | 1 | 0.081 | 0.93 | 2.16 |
| Li30–Ti1 | 3.097 | 1 | 0.081 | 0.93 | 2.17 |
| Li24–Zr4 | 3.130 | 1 | 0.073 | 0.97 | 2.16 |
| Li24–Zr4 | 3.141 | 1 | 0.073 | 0.94 | 2.20 |
| Li30–Zr3 | 3.143 | 1 | 0.072 | 0.97 | 2.17 |
| Li30–Zr3 | 3.149 | 1 | 0.072 | 0.98 | 2.17 |
| Li24–Zr2 | 3.201 | 1 | 0.080 | 0.93 | 2.27 |
| Li24–Zr2 | 3.208 | 1 | 0.080 | 0.93 | 2.28 |
| Li4–Zr4 | 3.307 | 1 | 0.068 | 0.96 | 2.35 |
| Li10–Zr3 | 3.308 | 1 | 0.068 | 0.96 | 2.35 |
| Li10–Zr3 | 3.309 | 1 | 0.068 | 0.96 | 2.35 |
| Li4–Zr4 | 3.310 | 1 | 0.068 | 0.96 | 2.35 |
| Li18–Li4 | 2.999 | 1 | 0.047 | 1.92 | 1.08 |
| Li10–Li5 | 3.034 | 1 | 0.047 | 1.09 | 1.94 |
| Li18–Li4 | 3.057 | 1 | 0.047 | 1.99 | 1.07 |
| Li10–Li5 | 3.069 | 1 | 0.047 | 1.07 | 1.99 |
| Li38–Li4 | 3.096 | 1 | 0.048 | 2.01 | 1.08 |
| Li10–Li30 | 3.106 | 1 | 0.050 | 2.05 | 1.06 |
| Li10–Li30 | 3.108 | 1 | 0.050 | 2.05 | 1.06 |
| Li24–Li4 | 3.113 | 1 | 0.051 | 1.06 | 2.05 |
| Li10–Li30 | 3.114 | 1 | 0.050 | 2.06 | 1.06 |
| Li24–Li4 | 3.117 | 2 | 0.051 | 1.06 | 2.06 |
| Li10–Li30 | 3.119 | 1 | 0.050 | 2.06 | 1.06 |
| Li24–Li4 | 3.123 | 1 | 0.051 | 1.06 | 2.06 |
| Li18–Li24 | 3.142 | 1 | 0.045 | 2.04 | 1.10 |
| Li18–Li24 | 3.150 | 1 | 0.045 | 2.05 | 1.10 |
| Li30–Li5 | 3.163 | 1 | 0.045 | 1.11 | 2.06 |
| Li30–Li5 | 3.170 | 1 | 0.045 | 1.08 | 2.09 |

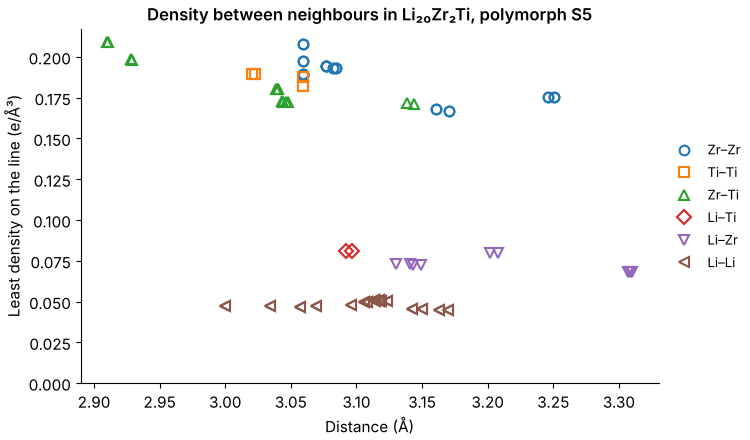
The least electron density on the straight line between each pair of neighbours, against their distance.

This is the density in e/Å³ along the densest contact of each pair of elements, against the share of the way from the first atom to the second.

| Share | Zr–Zr, 3.06 Å | Ti–Ti, 3.02 Å | Zr–Ti, 2.91 Å | Li–Ti, 3.10 Å | Li–Zr, 3.20 Å | Li–Li, 3.11 Å |
| --- | --- | --- | --- | --- | --- | --- |
| 0.15 | 7.03 | 7.57 | 8.11 | 0.775 | 0.672 | 0.752 |
| 0.20 | 3.71 | 3.43 | 4.11 | 0.213 | 0.184 | 0.196 |
| 0.25 | 1.88 | 1.34 | 2.18 | 0.0968 | 0.0899 | 0.0769 |
| 0.30 | 0.889 | 0.556 | 1.06 | 0.0809 | 0.0797 | 0.0556 |
| 0.35 | 0.453 | 0.299 | 0.533 | 0.0847 | 0.0849 | 0.0534 |
| 0.40 | 0.284 | 0.22 | 0.32 | 0.0923 | 0.0927 | 0.0541 |
| 0.45 | 0.222 | 0.196 | 0.238 | 0.101 | 0.101 | 0.0547 |
| 0.50 | 0.208 | 0.19 | 0.212 | 0.109 | 0.112 | 0.0546 |
| 0.55 | 0.223 | 0.194 | 0.213 | 0.122 | 0.132 | 0.0537 |
| 0.60 | 0.284 | 0.215 | 0.244 | 0.15 | 0.18 | 0.0522 |
| 0.65 | 0.453 | 0.289 | 0.35 | 0.224 | 0.307 | 0.0509 |
| 0.70 | 0.89 | 0.535 | 0.678 | 0.452 | 0.654 | 0.053 |
| 0.75 | 1.88 | 1.3 | 1.62 | 1.16 | 1.52 | 0.0752 |
| 0.80 | 3.71 | 3.34 | 3.94 | 3.1 | 3.27 | 0.196 |
| 0.85 | 7.03 | 7.4 | 8.14 | 7.18 | 6.28 | 0.757 |

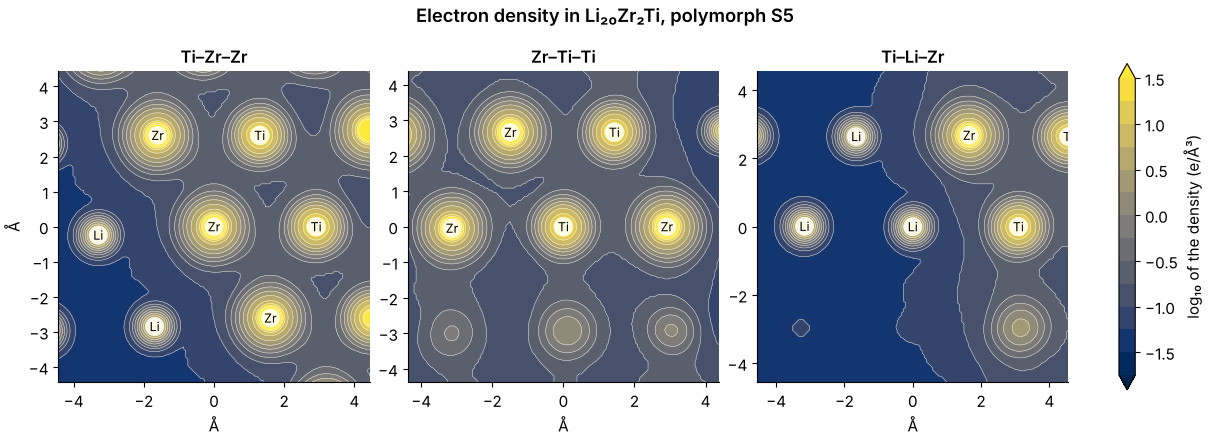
The density of all electrons in planes through Ti–Zr–Zr, Zr–Ti–Ti and Ti–Li–Zr, with contours a quarter of a decade apart. Atoms within 0.35 Å of a plane are labelled.

The electron localisation function, ELF, is near 1 where electrons pair, 0.5 in a uniform gas, and near 0 between closed shells. It was found from the smooth valence orbitals on a grid of 18×30×378 points, so it is only qualitative near a nucleus, and means nothing inside the cores. These are its values along the same lines.

| Share | Zr–Zr | Ti–Ti | Zr–Ti | Li–Ti | Li–Zr | Li–Li |
| --- | --- | --- | --- | --- | --- | --- |
| 0.25 | 0.79 | 0.56 | 0.81 | 0.00 | 0.02 | 0.01 |
| 0.30 | 0.56 | 0.24 | 0.58 | 0.07 | 0.09 | 0.03 |
| 0.35 | 0.29 | 0.12 | 0.30 | 0.28 | 0.30 | 0.16 |
| 0.40 | 0.19 | 0.15 | 0.17 | 0.46 | 0.42 | 0.41 |
| 0.45 | 0.21 | 0.26 | 0.16 | 0.47 | 0.37 | 0.51 |
| 0.50 | 0.24 | 0.33 | 0.20 | 0.38 | 0.26 | 0.53 |
| 0.55 | 0.21 | 0.26 | 0.18 | 0.21 | 0.14 | 0.49 |
| 0.60 | 0.19 | 0.14 | 0.13 | 0.10 | 0.11 | 0.37 |
| 0.65 | 0.29 | 0.11 | 0.14 | 0.10 | 0.18 | 0.14 |
| 0.70 | 0.55 | 0.21 | 0.31 | 0.21 | 0.44 | 0.02 |
| 0.75 | 0.79 | 0.52 | 0.62 | 0.54 | 0.75 | 0.01 |

| Pair | Mean ELF where the density is least |
| --- | --- |
| Zr–Zr | 0.21 |
| Ti–Ti | 0.36 |
| Zr–Ti | 0.22 |
| Li–Ti | 0.07 |
| Li–Zr | 0.07 |
| Li–Li | 0.11 |

Its maxima above 0.6 that lie over 0.45 Å from every nucleus mark bonding pairs, lone pairs, or the closed outer shell of an anion or a cation. One this close to a heavy atom can lie inside its core. In a void with almost no density the function is unreliable. This is the highest beside each site.

| Nearest site | ELF | Fractional position | Distance (Å) | Next nearest | Its distance (Å) |
| --- | --- | --- | --- | --- | --- |
| Zr2 | 0.88 | 0.833 0.433 0.021 | 0.56 | Li24 | 2.71 |
| Zr4 | 0.87 | 0.333 0.933 0.019 | 0.54 | Zr1 | 2.77 |
| Zr1 | 0.87 | 0.667 0.933 0.987 | 0.60 | Zr4 | 2.73 |
| Zr3 | 0.87 | 0.889 0.433 0.921 | 0.59 | Li10 | 2.72 |
| Ti2 | 0.83 | 0.167 0.433 0.966 | 0.49 | Zr3 | 2.54 |
| Ti1 | 0.83 | 0.278 0.933 0.934 | 0.48 | Li30 | 2.66 |
| Li30 | 0.77 | 0.778 0.933 0.921 | 1.39 | Ti1 | 1.97 |
| Li24 | 0.70 | 0.333 0.400 0.034 | 1.45 | Zr2 | 2.03 |
| Li31 | 0.70 | 0.556 0.667 0.521 | 1.98 | Li12 | 2.14 |
| Li23 | 0.70 | 0.556 0.767 0.521 | 2.01 | Li11 | 2.02 |
| Li11 | 0.70 | 0.500 0.733 0.521 | 1.99 | Li31 | 2.06 |
| Li5 | 0.70 | 0.778 0.167 0.862 | 1.93 | Li19 | 2.07 |
| Li15 | 0.70 | 0.111 0.733 0.651 | 2.04 | Li16 | 2.10 |
| Li21 | 0.70 | 0.556 0.267 0.434 | 1.97 | Li26 | 2.04 |
| Li1 | 0.70 | 0.556 0.167 0.434 | 2.02 | Li32 | 2.05 |
| Li35 | 0.70 | 0.167 0.667 0.651 | 2.03 | Li27 | 2.17 |
| Li12 | 0.70 | 0.056 0.667 0.476 | 2.02 | Li21 | 2.03 |
| Li18 | 0.70 | 0.389 0.633 0.093 | 1.88 | Li38 | 2.19 |
| Li33 | 0.70 | 0.000 0.767 0.304 | 1.97 | Li2 | 2.08 |
| Li26 | 0.70 | 0.944 0.233 0.389 | 2.03 | Li22 | 2.03 |
| Li6 | 0.70 | 0.500 0.767 0.349 | 1.97 | Li2 | 2.06 |
| Li13 | 0.70 | 0.000 0.667 0.304 | 2.02 | Li14 | 2.04 |
| Li28 | 0.69 | 0.944 0.167 0.217 | 1.99 | Li34 | 2.13 |
| Li38 | 0.69 | 0.889 0.167 0.124 | 1.94 | Li18 | 1.99 |
| Li2 | 0.69 | 0.500 0.167 0.347 | 2.01 | Li6 | 2.14 |
| Li32 | 0.69 | 0.056 0.767 0.476 | 2.01 | Li11 | 2.12 |
| Li3 | 0.69 | 0.111 0.667 0.563 | 2.02 | Li31 | 2.11 |
| Li7 | 0.69 | 0.167 0.733 0.566 | 2.00 | Li23 | 2.02 |
| Li17 | 0.69 | 0.444 0.200 0.169 | 1.95 | Li25 | 2.00 |
| Li37 | 0.69 | 0.944 0.267 0.217 | 2.05 | Li8 | 2.07 |
| Li27 | 0.69 | 0.667 0.667 0.606 | 1.99 | Li3 | 2.08 |
| Li36 | 0.69 | 0.667 0.267 0.693 | 1.96 | Li35 | 2.03 |
| Li34 | 0.69 | 0.444 0.167 0.262 | 2.01 | Li33 | 2.05 |
| Li40 | 0.69 | 0.722 0.667 0.783 | 1.99 | Li9 | 2.25 |
| Li16 | 0.69 | 0.611 0.167 0.696 | 2.00 | Li29 | 2.04 |
| Li14 | 0.69 | 0.389 0.700 0.259 | 2.02 | Li34 | 2.04 |
| Li4 | 0.69 | 0.833 0.167 0.050 | 1.89 | Li24 | 2.02 |
| Li9 | 0.69 | 0.222 0.667 0.738 | 2.00 | Li36 | 2.19 |
| Li20 | 0.69 | 0.722 0.167 0.780 | 2.03 | Li39 | 2.18 |
| Li19 | 0.69 | 0.278 0.233 0.828 | 1.93 | Li5 | 2.16 |
| Li25 | 0.69 | 0.389 0.467 0.116 | 1.75 | Li18 | 1.79 |
| Li10 | 0.69 | 0.278 0.667 0.905 | 1.82 | Li30 | 2.08 |
| Li22 | 0.68 | 0.000 0.800 0.362 | 1.71 | Li6 | 1.92 |
| Li8 | 0.67 | 0.444 0.133 0.233 | 1.69 | Li34 | 1.95 |
| Li29 | 0.67 | 0.667 0.967 0.696 | 1.72 | Li16 | 1.82 |
| Li39 | 0.67 | 0.722 0.300 0.810 | 1.73 | Li40 | 1.91 |

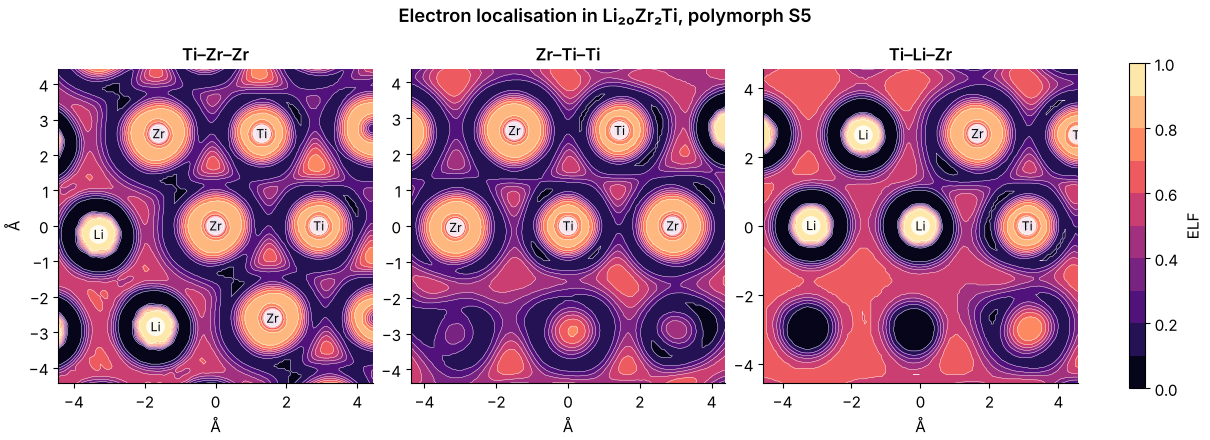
The electron localisation function of the valence electrons in planes through Ti–Zr–Zr, Zr–Ti–Ti and Ti–Li–Zr. Atoms within 0.35 Å of a plane are labelled, and values inside their cores mean nothing. Any specks or ragged edges where the density is low are numerical noise.

VASP averages an electron's electrostatic energy in the smooth density over a small sphere round each nucleus. Between atoms of one element, a lower energy tends to bind the core electrons more tightly. It isn't a core level, which also feels exchange and correlation, and the true shape of the atom's own shells inside its sphere. So calculated core levels can split by more or less. These are VASP's values in eV, with the atoms in order of atomic number.

```
 average (electrostatic) potential at core
       1 -45.3038       2 -45.3099       3 -45.3258       4 -45.0646       5 -45.3611
       6 -45.3068       7 -45.3235       8 -45.3316       9 -45.3407      10 -45.0813
      11 -45.3201      12 -45.3105      13 -45.3151      14 -45.3256      15 -45.3150
      16 -45.3189      17 -45.3297      18 -45.3582      19 -45.3044      20 -45.3357
      21 -45.2964      22 -45.3081      23 -45.3198      24 -44.8008      25 -45.3359
      26 -45.3032      27 -45.3230      28 -45.3310      29 -45.3490      30 -44.7891
      31 -45.3159      32 -45.3103      33 -45.3189      34 -45.3312      35 -45.3120
      36 -45.3429      37 -45.3432      38 -45.3004      39 -45.3265      40 -45.3271
      41-107.9595      42-107.9662      43-112.3056      44-112.3180      45-112.4698
      46-112.5776
```

| Site | Energy at the core (eV) | Below the element's mean (eV) | Madelung potential of the Bader charges (V) |
| --- | --- | --- | --- |
| Li1 | -45.304 | +0.02 | +211.37 |
| Li2 | -45.310 | +0.03 | +163.91 |
| Li3 | -45.326 | +0.04 | +192.91 |
| Li4 | -45.065 | -0.22 | -224.65 |
| Li5 | -45.361 | +0.08 | -166.31 |
| Li6 | -45.307 | +0.02 | +192.70 |
| Li7 | -45.324 | +0.04 | +183.88 |
| Li8 | -45.332 | +0.05 | +55.68 |
| Li9 | -45.341 | +0.06 | +15.47 |
| Li10 | -45.081 | -0.20 | -226.00 |
| Li11 | -45.320 | +0.04 | +218.16 |
| Li12 | -45.310 | +0.03 | +219.94 |
| Li13 | -45.315 | +0.03 | +151.80 |
| Li14 | -45.326 | +0.04 | +109.03 |
| Li15 | -45.315 | +0.03 | +151.30 |
| Li16 | -45.319 | +0.03 | +108.85 |
| Li17 | -45.330 | +0.05 | -54.37 |
| Li18 | -45.358 | +0.07 | -166.30 |
| Li19 | -45.304 | +0.02 | -134.75 |
| Li20 | -45.336 | +0.05 | -8.78 |
| Li21 | -45.296 | +0.01 | +218.14 |
| Li22 | -45.308 | +0.02 | +184.20 |
| Li23 | -45.320 | +0.04 | +206.18 |
| Li24 | -44.801 | -0.48 | -260.57 |
| Li25 | -45.336 | +0.05 | -82.79 |
| Li26 | -45.303 | +0.02 | +206.25 |
| Li27 | -45.323 | +0.04 | +163.99 |
| Li28 | -45.331 | +0.05 | +15.75 |
| Li29 | -45.349 | +0.06 | +55.43 |
| Li30 | -44.789 | -0.50 | -261.33 |
| Li31 | -45.316 | +0.03 | +211.59 |
| Li32 | -45.310 | +0.03 | +219.87 |
| Li33 | -45.319 | +0.03 | +124.89 |
| Li34 | -45.331 | +0.05 | +75.36 |
| Li35 | -45.312 | +0.03 | +125.01 |
| Li36 | -45.343 | +0.06 | +75.62 |
| Li37 | -45.343 | +0.06 | -8.41 |
| Li38 | -45.300 | +0.02 | -134.34 |
| Li39 | -45.327 | +0.04 | -82.96 |
| Li40 | -45.327 | +0.04 | -54.43 |
| Zr1 | -112.306 | -0.11 | -346.18 |
| Zr2 | -112.318 | -0.10 | -327.20 |
| Zr3 | -112.470 | +0.05 | -303.30 |
| Zr4 | -112.578 | +0.16 | -302.04 |
| Ti1 | -107.960 | 0.00 | -326.34 |
| Ti2 | -107.966 | 0.00 | -346.37 |

The Madelung potentials are Ewald sums over point charges at the other nuclei. A higher one binds electrons more tightly, but it leaves out the atom's own charge and the shapes of its neighbours, so it need not follow small shifts. Their energy, E = ½ Σ qV, is 25.41 eV per atom with the Bader charges.

Maxima of the density away from the nuclei hold 0.656 electrons per atom, which are counted for no atom.

## Thermal expansion and heat capacity of polymorph S5

The phonons here are calculated in the learned interatomic potential that was used for the structure search.

A harmonic crystal doesn't expand. A real one does because its frequencies change with strain, so that straining it can lower the phonons' free energy at the cost of some elastic energy. Two routes are taken. The first expands to first order about the static structure, which gives every direction. The second finds the least of the free energy over several volumes, which also gives the bulk modulus against temperature, but it keeps the static shape of the cell at each volume. Neither includes the change of frequency that the phonons' own amplitudes bring.

### Polymorph S5

The structure (P1, 46 atoms) was taken from DFT and relaxed again in the learned potential, since phonons need a structure at rest in the forces that are used. Its volume went from 20.840 to 20.378 Å³ per atom, a change of −2.2%, and the furthest that an atom moved within the cell was 0.142 Å. The conventional cell is then a = 3.079, b = 4.990 and c = 61.025 Å, with α = 90.0°, β = 91.4° and γ = 90.0°.

The force constants come from moving each of the 46 atoms of the primitive cell by ±0.02 Å along three axes, in a supercell of 3496 atoms whose shortest repeat is 35.1 Å. On a mesh of 22×14×2 wave vectors, which avoids Γ, the frequencies reach 9.93 THz and average 6.40 THz. The lowest is 0.22 THz, so none is imaginary.

The mesh's modes are spread as follows, per atom of the crystal. Each mode is divided among the elements by their shares of its kinetic energy.

| Frequency (THz) | All | Li | Ti | Zr |
| --- | --- | --- | --- | --- |
| 0.00 to 0.33 | 0.0004 | 0.0001 | 0.0001 | 0.0002 |
| 0.33 to 0.66 | 0.0025 | 0.0008 | 0.0004 | 0.0014 |
| 0.66 to 0.99 | 0.0048 | 0.0028 | 0.0004 | 0.0016 |
| 0.99 to 1.32 | 0.0097 | 0.0051 | 0.0009 | 0.0037 |
| 1.32 to 1.66 | 0.0137 | 0.0078 | 0.0010 | 0.0049 |
| 1.66 to 1.99 | 0.0252 | 0.0133 | 0.0018 | 0.0101 |
| 1.99 to 2.32 | 0.0405 | 0.0177 | 0.0030 | 0.0198 |
| 2.32 to 2.65 | 0.0521 | 0.0249 | 0.0035 | 0.0237 |
| 2.65 to 2.98 | 0.0615 | 0.0320 | 0.0032 | 0.0263 |
| 2.98 to 3.31 | 0.0643 | 0.0427 | 0.0024 | 0.0192 |
| 3.31 to 3.64 | 0.0752 | 0.0537 | 0.0028 | 0.0187 |
| 3.64 to 3.97 | 0.0946 | 0.0717 | 0.0038 | 0.0191 |
| 3.97 to 4.30 | 0.1157 | 0.0938 | 0.0052 | 0.0166 |
| 4.30 to 4.63 | 0.1422 | 0.1220 | 0.0055 | 0.0147 |
| 4.63 to 4.97 | 0.1705 | 0.1395 | 0.0136 | 0.0174 |
| 4.97 to 5.30 | 0.1536 | 0.1236 | 0.0131 | 0.0169 |
| 5.30 to 5.63 | 0.1422 | 0.1184 | 0.0107 | 0.0131 |
| 5.63 to 5.96 | 0.1368 | 0.1137 | 0.0120 | 0.0111 |
| 5.96 to 6.29 | 0.1270 | 0.1001 | 0.0183 | 0.0086 |
| 6.29 to 6.62 | 0.1359 | 0.1091 | 0.0195 | 0.0074 |
| 6.62 to 6.95 | 0.1292 | 0.1189 | 0.0075 | 0.0029 |
| 6.95 to 7.28 | 0.1321 | 0.1310 | 0.0006 | 0.0005 |
| 7.28 to 7.61 | 0.1325 | 0.1318 | 0.0003 | 0.0004 |
| 7.61 to 7.94 | 0.1266 | 0.1260 | 0.0002 | 0.0003 |
| 7.94 to 8.28 | 0.1306 | 0.1301 | 0.0002 | 0.0004 |
| 8.28 to 8.61 | 0.1230 | 0.1225 | 0.0001 | 0.0004 |
| 8.61 to 8.94 | 0.1354 | 0.1349 | 0.0001 | 0.0004 |
| 8.94 to 9.27 | 0.2055 | 0.2048 | 0.0001 | 0.0006 |
| 9.27 to 9.60 | 0.2141 | 0.2136 | 0.0002 | 0.0004 |
| 9.60 to 9.93 | 0.1027 | 0.1025 | 0.0001 | 0.0001 |

#### Heat capacity and entropy

With x = hν/kT, a mode adds k·x²eˣ/(eˣ − 1)² to the heat capacity, k[x/(eˣ − 1) − ln(1 − e⁻ˣ)] to the entropy, and hν/2 + kT ln(1 − e⁻ˣ) to the free energy. These are averaged over the mesh, and given per atom. The mean square frequency is 45.79 THz², which corresponds to a Debye temperature of (h/k)·√(5⟨ν²⟩/3) = 419 K.

| T (K) | Free energy (meV) | Energy (meV) | Entropy (k) | Cv (k) | Cv (J/(g K)) |
| --- | --- | --- | --- | --- | --- |
| 0 | 39.72 | 39.72 | 0.0000 | 0.0000 | 0.0000 |
| 30 | 39.69 | 39.81 | 0.0470 | 0.1349 | 0.0699 |
| 40 | 39.63 | 39.99 | 0.1051 | 0.2846 | 0.1475 |
| 50 | 39.50 | 40.31 | 0.1886 | 0.4762 | 0.2467 |
| 75 | 38.79 | 41.92 | 0.4832 | 1.0149 | 0.5258 |
| 100 | 37.37 | 44.64 | 0.8431 | 1.4923 | 0.7731 |
| 125 | 35.15 | 48.26 | 1.2171 | 1.8542 | 0.9606 |
| 150 | 32.14 | 52.55 | 1.5796 | 2.1159 | 1.0962 |
| 200 | 23.88 | 62.45 | 2.2379 | 2.4420 | 1.2652 |
| 250 | 12.99 | 73.39 | 2.8040 | 2.6218 | 1.3583 |
| 300 | −0.17 | 84.94 | 3.2922 | 2.7287 | 1.4137 |
| 350 | −15.30 | 96.85 | 3.7183 | 2.7967 | 1.4489 |
| 400 | −32.14 | 109.01 | 4.0949 | 2.8423 | 1.4725 |
| 450 | −50.53 | 121.32 | 4.4317 | 2.8742 | 1.4891 |
| 500 | −70.29 | 133.76 | 4.7358 | 2.8975 | 1.5011 |
| 600 | −113.45 | 158.87 | 5.2670 | 2.9282 | 1.5170 |
| 700 | −160.84 | 184.19 | 5.7199 | 2.9470 | 1.5268 |
| 800 | −211.86 | 209.65 | 6.1143 | 2.9593 | 1.5331 |
| 900 | −266.09 | 235.19 | 6.4633 | 2.9677 | 1.5375 |
| 1000 | −323.15 | 260.79 | 6.7764 | 2.9738 | 1.5407 |

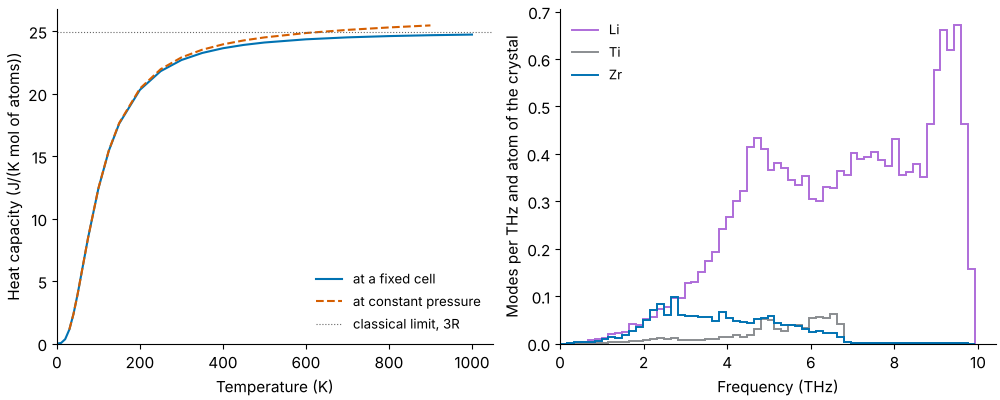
The lattice's heat capacity in S5 (left), and the density of the phonons from which it comes, divided among the elements by their shares of each mode's kinetic energy (right). The curve at constant pressure ends before the strain from warming passes 1.7% in the mean or 3% in one direction.

#### Stiffness

The cell was strained by ±0.6% in each of the six Voigt directions, with shears as engineering strains, and its atoms were relaxed each time. x, y and z are the Cartesian axes in which the conventional cell's unit vectors are a = (−1.000, 0.000, 0.001), b = (0.000, 1.000, 0.000), c = (0.024, 0.000, −1.000). Stresses are in GPa, and positive in tension.

| Strain | xx | yy | zz | yz | xz | xy | Energy (meV/atom) | Largest shift (Å) |
| --- | --- | --- | --- | --- | --- | --- | --- | --- |
| +xx | 0.208 | 0.071 | 0.083 | 0.000 | 0.000 | 0.000 | 0.079 | 0.017 |
| −xx | −0.215 | −0.070 | −0.083 | 0.000 | 0.000 | 0.000 | 0.080 | 0.018 |
| +yy | 0.070 | 0.291 | 0.043 | 0.000 | 0.000 | 0.000 | 0.110 | 0.012 |
| −yy | −0.070 | −0.291 | −0.044 | 0.000 | 0.000 | 0.000 | 0.111 | 0.012 |
| +zz | 0.080 | 0.044 | 0.139 | 0.000 | 0.000 | 0.000 | 0.053 | 0.025 |
| −zz | −0.083 | −0.043 | −0.141 | 0.000 | 0.000 | 0.000 | 0.054 | 0.025 |
| +yz | 0.000 | 0.000 | 0.001 | 0.039 | 0.000 | 0.000 | 0.013 | 0.019 |
| −yz | 0.000 | −0.001 | 0.001 | −0.039 | 0.000 | 0.000 | 0.014 | 0.019 |
| +xz | 0.001 | 0.000 | −0.002 | 0.000 | 0.033 | 0.000 | 0.013 | 0.024 |
| −xz | 0.001 | 0.000 | −0.002 | 0.000 | −0.033 | 0.000 | 0.011 | 0.024 |
| +xy | 0.001 | −0.001 | 0.000 | 0.000 | 0.000 | 0.063 | 0.023 | 0.000 |
| −xy | 0.001 | −0.001 | 0.000 | 0.000 | 0.000 | −0.063 | 0.023 | 0.000 |

Each column of the stiffness is the difference between two such stresses over 0.012. So C₁₁ = (0.208 − (−0.215))/0.012 = 35.3 GPa. Making the matrix symmetric and giving it the relaxed structure's symmetry changes no entry by more than 0.2 GPa.

| C (GPa) | xx | yy | zz | yz | xz | xy |
| --- | --- | --- | --- | --- | --- | --- |
| xx | 35.3 | 11.7 | 13.8 | 0.0 | 0.0 | 0.0 |
| yy | 11.7 | 48.5 | 7.2 | 0.0 | 0.0 | 0.0 |
| zz | 13.8 | 7.2 | 23.4 | 0.0 | 0.0 | 0.0 |
| yz | 0.0 | 0.0 | 0.0 | 6.5 | 0.0 | 0.0 |
| xz | 0.0 | 0.0 | 0.0 | 0.0 | 5.5 | 0.0 |
| xy | 0.0 | 0.0 | 0.0 | 0.0 | 0.0 | 10.5 |

Its least eigenvalue is 5.5 GPa, so it resists every strain. Its inverse is the compliance S, and one over the sum of S's upper left nine entries is the static bulk modulus under even pressure, 17.7 GPa.

#### Grüneisen parameters

The force constants were calculated again in each of the twelve strained cells. A mode with eigenvector e and angular frequency ω then has γᵢ = −⟨e|∂D/∂εᵢ|e⟩/(2ω²) = −∂ln ω/∂εᵢ, where D is the dynamical matrix, and its volume parameter is the mean of γ along x, y and z. The optical modes at Γ are these. Modes within 0.005 THz share their mean.

| Mode | THz | Mostly | γ xx | γ yy | γ zz | γ volume |
| --- | --- | --- | --- | --- | --- | --- |
| 4 | 0.32 | Li 72% | −6.07 | −1.56 | 4.75 | −0.96 |
| 5 | 0.35 | Li 73% | −0.16 | 3.03 | −3.50 | −0.21 |
| 6 | 0.53 | Li 98% | −1.22 | −3.28 | 4.37 | −0.04 |
| 7 | 0.57 | Li 98% | 0.23 | 0.65 | −2.78 | −0.63 |
| 8 | 0.69 | Li 74% | 0.98 | −1.71 | 0.00 | −0.24 |
| 9 | 0.84 | Li 95% | −3.23 | −2.69 | 5.46 | −0.15 |
| 10 | 0.90 | Li 95% | 0.52 | 1.39 | −3.38 | −0.49 |
| 11 | 1.02 | Li 73% | −2.71 | −4.90 | 3.30 | −1.43 |
| 12 | 1.10 | Li 70% | 0.06 | 1.73 | −3.31 | −0.51 |
| 13 | 1.13 | Li 98% | 0.05 | −1.97 | 1.01 | −0.30 |
| 14 | 1.26 | Zr 50% | −2.68 | −5.21 | 3.86 | −1.34 |
| 15 | 1.35 | Zr 48% | −0.93 | 2.30 | −2.19 | −0.28 |
| 16 | 1.38 | Li 97% | −2.14 | −2.35 | 6.29 | 0.60 |
| 17 | 1.49 | Li 97% | 0.32 | 1.45 | −4.06 | −0.76 |
| 18 | 1.68 | Li 92% | −2.55 | −3.40 | 5.25 | −0.23 |
| 19 | 1.78 | Li 95% | 1.22 | −1.22 | 1.43 | 0.48 |
| 20 | 1.83 | Li 93% | 0.53 | 1.63 | −3.88 | −0.57 |
| 21 | 1.92 | Li 99% | −2.30 | −2.79 | 5.29 | 0.06 |
| 22 | 2.08 | Li 76% | 0.35 | 2.82 | −3.15 | 0.01 |
| 23 | 2.10 | Li 54% | 1.02 | −1.06 | 0.97 | 0.31 |
| 24 | 2.19 | Li 97% | −2.13 | −3.14 | 5.12 | −0.05 |
| 25 | 2.27 | Zr 54% | 0.22 | 4.38 | −1.76 | 0.94 |
| 26 | 2.43 | Li 98% | −2.01 | −2.80 | 5.23 | 0.14 |
| 27 | 2.47 | Li 97% | 0.61 | 1.29 | −3.97 | −0.69 |
| 28 | 2.47 | Li 55% | 0.29 | −0.10 | 0.41 | 0.20 |
| 29 | 2.66 | Li 94% | −2.24 | −2.39 | 4.85 | 0.08 |
| 30 | 2.83 | Li 97% | 1.23 | 1.81 | −3.71 | −0.22 |
| 31 | 2.85 | Li 77% | −1.80 | −2.02 | 3.54 | −0.09 |
| 32 | 2.89 | Li 97% | 0.85 | −1.01 | 1.58 | 0.47 |
| 33 | 2.93 | Zr 63% | −0.87 | −0.61 | 1.55 | 0.02 |
| 34 | 3.09 | Li 90% | −1.97 | −2.58 | 3.99 | −0.18 |
| 35 | 3.18 | Li 99% | 1.12 | 1.41 | −3.83 | −0.43 |
| 36 | 3.25 | Li 76% | −0.96 | −1.04 | 2.42 | 0.14 |
| 37 | 3.25 | Li 60% | −0.96 | −1.04 | 2.42 | 0.14 |
| 38 | 3.40 | Li 87% | −1.35 | −2.22 | 4.11 | 0.18 |
| 39 | 3.55 | Li 97% | 1.04 | 1.14 | −2.83 | −0.22 |
| 40 | 3.56 | Li 85% | −0.49 | −1.17 | 2.14 | 0.16 |
| 41 | 3.57 | Li 80% | −0.57 | −1.29 | 2.38 | 0.17 |
| 42 | 3.63 | Li 62% | −1.17 | −0.82 | 2.87 | 0.29 |
| 43 | 3.76 | Li 72% | −1.16 | −1.21 | 3.04 | 0.22 |
| 44 | 3.81 | Li 98% | −1.71 | −1.91 | 4.47 | 0.28 |
| 45 | 3.85 | Li 99% | 1.85 | 2.25 | −4.23 | −0.05 |
| 46 | 3.90 | Zr 52% | 0.40 | 0.22 | −0.06 | 0.19 |
| 47 | 3.91 | Li 94% | −1.22 | −1.25 | 3.36 | 0.29 |
| 48 | 3.93 | Li 97% | 1.17 | 1.15 | −2.59 | −0.09 |
| 49 | 3.96 | Li 99% | 1.16 | 0.02 | −0.22 | 0.32 |
| 50 | 3.98 | Li 99% | −1.52 | −1.76 | 4.56 | 0.42 |
| 51 | 3.99 | Li 99% | −3.19 | 2.44 | 1.29 | 0.18 |
| 52 | 4.03 | Li 98% | −1.73 | −1.45 | 4.44 | 0.42 |
| 53 | 4.04 | Li 96% | −3.18 | 1.64 | 1.87 | 0.11 |
| 54 | 4.18 | Li 97% | −3.32 | 2.67 | 1.18 | 0.18 |
| 55 | 4.23 | Li 80% | 1.34 | 1.13 | −1.94 | 0.18 |
| 56 | 4.27 | Li 95% | 1.21 | 1.76 | −3.05 | −0.03 |
| 57 | 4.29 | Li 71% | −2.64 | 1.67 | 1.17 | 0.07 |
| 58 | 4.43 | Li 97% | 1.11 | 1.04 | −1.35 | 0.27 |
| 59 | 4.51 | Li 61% | −2.03 | 1.66 | 1.02 | 0.22 |
| 60 | 4.55 | Li 67% | 0.57 | 2.46 | −1.89 | 0.38 |
| 61 | 4.61 | Li 96% | −3.23 | 2.34 | 1.43 | 0.18 |
| 62 | 4.69 | Li 57% | 0.44 | 2.88 | −1.10 | 0.74 |
| 63 | 4.69 | Li 87% | 0.89 | 0.79 | −0.29 | 0.46 |
| 64 | 4.84 | Ti 58% | 0.08 | 5.25 | −0.47 | 1.62 |
| 65 | 4.91 | Li 87% | −2.58 | 2.05 | 1.25 | 0.24 |
| 66 | 4.93 | Li 82% | 1.36 | 2.36 | −2.48 | 0.42 |
| 67 | 4.93 | Li 96% | 1.10 | 0.64 | −0.79 | 0.32 |
| 68 | 5.10 | Li 95% | −2.56 | 2.02 | 1.46 | 0.31 |
| 69 | 5.13 | Li 96% | 1.57 | 1.77 | −2.84 | 0.17 |
| 70 | 5.26 | Li 96% | 1.09 | 0.15 | 0.04 | 0.43 |
| 71 | 5.30 | Li 98% | 1.74 | 1.69 | −2.80 | 0.21 |
| 72 | 5.39 | Li 99% | 1.80 | 1.70 | −2.83 | 0.22 |
| 73 | 5.40 | Li 92% | −2.30 | 1.85 | 1.50 | 0.35 |
| 74 | 5.43 | Li 90% | 0.89 | 0.81 | −0.77 | 0.31 |
| 75 | 5.58 | Li 86% | −2.15 | 1.92 | 1.43 | 0.40 |
| 76 | 5.66 | Li 98% | 2.00 | 2.05 | −1.58 | 0.83 |
| 77 | 5.69 | Li 95% | 1.77 | 2.30 | −1.54 | 0.84 |
| 78 | 5.78 | Li 71% | 0.79 | −0.60 | 0.95 | 0.38 |
| 79 | 5.85 | Li 54% | −0.63 | 0.92 | 0.71 | 0.33 |
| 80 | 5.86 | Li 63% | −0.63 | 0.92 | 0.71 | 0.33 |
| 81 | 5.99 | Li 71% | −1.38 | 1.32 | 1.29 | 0.41 |
| 82 | 6.00 | Li 44% | 0.12 | 0.34 | 0.54 | 0.34 |
| 83 | 6.11 | Ti 41% | 0.61 | 2.22 | 0.08 | 0.97 |
| 84 | 6.11 | Ti 43% | 0.61 | 2.22 | 0.08 | 0.97 |
| 85 | 6.23 | Li 79% | −1.66 | 1.47 | 1.54 | 0.45 |
| 86 | 6.41 | Li 94% | −2.11 | 1.68 | 1.90 | 0.49 |
| 87 | 6.42 | Li 94% | 0.90 | −0.15 | 0.85 | 0.53 |
| 88 | 6.59 | Li 95% | 1.08 | 0.46 | 0.50 | 0.68 |
| 89 | 6.62 | Li 95% | −1.89 | 1.51 | 1.94 | 0.52 |
| 90 | 6.81 | Li 98% | −2.03 | 1.64 | 2.08 | 0.56 |
| 91 | 6.94 | Li 98% | 0.82 | −0.13 | 1.22 | 0.64 |
| 92 | 6.99 | Li 99% | −1.97 | 1.58 | 2.16 | 0.59 |
| 93 | 7.08 | Li 98% | 1.00 | 0.51 | 0.59 | 0.70 |
| 94 | 7.14 | Li 99% | −1.79 | 1.52 | 2.18 | 0.63 |
| 95 | 7.26 | Li 100% | −1.71 | 1.49 | 2.24 | 0.67 |
| 96 | 7.36 | Li 100% | −1.71 | 1.60 | 2.20 | 0.70 |
| 97 | 7.43 | Li 99% | −0.41 | 0.61 | 1.84 | 0.68 |
| 98 | 7.43 | Li 100% | −0.41 | 0.61 | 1.84 | 0.68 |
| 99 | 7.48 | Li 100% | −1.73 | 1.49 | 2.22 | 0.66 |
| 100 | 7.54 | Li 99% | 1.01 | 0.50 | 0.89 | 0.80 |
| 101 | 7.87 | Li 99% | 0.70 | −0.18 | 1.65 | 0.73 |
| 102 | 7.96 | Li 99% | 1.01 | 0.47 | 1.24 | 0.91 |
| 103 | 8.27 | Li 99% | 0.83 | −0.13 | 1.89 | 0.87 |
| 104 | 8.33 | Li 99% | 1.02 | 0.46 | 1.42 | 0.97 |
| 105 | 8.60 | Li 99% | 0.81 | −0.14 | 2.01 | 0.89 |
| 106 | 8.65 | Li 99% | 1.01 | 0.39 | 1.59 | 1.00 |
| 107 | 8.88 | Li 99% | 0.90 | −0.12 | 2.06 | 0.95 |
| 108 | 8.91 | Li 100% | −0.19 | 1.87 | 0.50 | 0.73 |
| 109 | 8.92 | Li 100% | −0.19 | 1.87 | 0.50 | 0.73 |
| 110 | 8.93 | Li 99% | 1.00 | 0.38 | 1.79 | 1.06 |
| 111 | 9.01 | Li 100% | −0.25 | 1.85 | 0.68 | 0.76 |
| 112 | 9.02 | Li 100% | −0.18 | 1.81 | 0.69 | 0.77 |
| 113 | 9.03 | Li 100% | −0.17 | 1.92 | 0.64 | 0.80 |
| 114 | 9.06 | Li 100% | 0.00 | 1.93 | 0.48 | 0.81 |
| 115 | 9.09 | Li 100% | 0.14 | 2.01 | 0.44 | 0.86 |
| 116 | 9.11 | Li 99% | 0.85 | 0.03 | 2.20 | 1.03 |
| 117 | 9.13 | Li 100% | 0.23 | 1.98 | 0.43 | 0.88 |
| 118 | 9.16 | Li 100% | 0.97 | 0.37 | 1.94 | 1.09 |
| 119 | 9.18 | Li 100% | 0.23 | 2.07 | 0.37 | 0.89 |
| 120 | 9.22 | Li 100% | 0.34 | 2.14 | 0.35 | 0.94 |
| 121 | 9.26 | Li 99% | 0.93 | 0.18 | 2.05 | 1.05 |
| 122 | 9.28 | Li 100% | 0.47 | 2.05 | 0.46 | 0.99 |
| 123 | 9.32 | Li 100% | 0.97 | 0.47 | 1.95 | 1.13 |
| 124 | 9.33 | Li 100% | 0.47 | 1.98 | 0.57 | 1.00 |
| 125 | 9.36 | Li 100% | 0.96 | 0.20 | 2.11 | 1.09 |
| 126 | 9.37 | Li 100% | 0.59 | 2.21 | 0.45 | 1.08 |
| 127 | 9.41 | Li 100% | 0.47 | 2.23 | 0.43 | 1.04 |
| 128 | 9.46 | Li 100% | 0.52 | 2.20 | 0.54 | 1.09 |
| 129 | 9.48 | Li 100% | 0.98 | 0.12 | 2.17 | 1.09 |
| 130 | 9.51 | Li 100% | 0.48 | 2.22 | 0.54 | 1.08 |
| 131 | 9.55 | Li 100% | 0.57 | 2.16 | 0.56 | 1.09 |
| 132 | 9.56 | Li 100% | 0.90 | 0.13 | 2.16 | 1.06 |
| 133 | 9.57 | Li 100% | 0.58 | 2.18 | 0.64 | 1.13 |
| 134 | 9.59 | Li 100% | 0.70 | 1.05 | 1.46 | 1.07 |
| 135 | 9.59 | Li 100% | 0.70 | 1.05 | 1.46 | 1.07 |
| 136 | 9.60 | Li 100% | 0.64 | 2.27 | 0.59 | 1.17 |
| 137 | 9.70 | Li 98% | 0.93 | −0.11 | 2.01 | 0.94 |
| 138 | 9.72 | Li 99% | 0.82 | 0.06 | 1.91 | 0.93 |

Over the whole mesh, with the branches numbered by frequency at each wave vector:

| Branch | Range (THz) | Mean γ | Its standard deviation | Heat capacity at 300 K (k) | Mostly |
| --- | --- | --- | --- | --- | --- |
| 1 | 0.22 to 2.34 | −0.54 | 0.52 | 0.993 | Zr 82% |
| 2 | 0.33 to 2.72 | −0.15 | 0.73 | 0.990 | Zr 83% |
| 3 | 0.45 to 2.87 | −0.12 | 0.43 | 0.988 | Zr 71% |
| 4 | 0.50 to 3.30 | −0.05 | 0.35 | 0.987 | Zr 69% |
| 5 | 0.58 to 3.50 | −0.14 | 0.40 | 0.985 | Zr 60% |
| 6 | 0.69 to 3.80 | −0.07 | 0.31 | 0.982 | Zr 48% |
| 7 | 0.73 to 4.04 | 0.10 | 0.46 | 0.979 | Li 61% |
| 8 | 0.88 to 4.28 | 0.03 | 0.46 | 0.978 | Li 68% |
| 9 | 0.91 to 4.53 | −0.06 | 0.19 | 0.977 | Li 85% |
| 10 | 0.99 to 4.61 | −0.05 | 0.23 | 0.976 | Li 86% |
| 11 | 1.13 to 4.70 | −0.02 | 0.20 | 0.975 | Li 83% |
| 12 | 1.22 to 4.73 | 0.04 | 0.21 | 0.974 | Li 77% |
| 13 | 1.28 to 4.77 | 0.05 | 0.21 | 0.973 | Li 78% |
| 14 | 1.31 to 4.78 | 0.06 | 0.23 | 0.972 | Li 81% |
| 15 | 1.38 to 4.80 | 0.13 | 0.27 | 0.971 | Li 75% |
| 16 | 1.48 to 4.85 | 0.10 | 0.21 | 0.971 | Li 81% |
| 17 | 1.60 to 4.88 | 0.12 | 0.24 | 0.970 | Li 79% |
| 18 | 1.72 to 4.89 | 0.13 | 0.20 | 0.969 | Li 79% |
| 19 | 1.79 to 4.92 | 0.11 | 0.20 | 0.968 | Li 83% |
| 20 | 1.88 to 4.93 | 0.14 | 0.16 | 0.967 | Li 79% |
| 21 | 1.98 to 5.02 | 0.13 | 0.21 | 0.966 | Li 82% |
| 22 | 2.14 to 5.04 | 0.13 | 0.18 | 0.965 | Li 83% |
| 23 | 2.19 to 5.26 | 0.16 | 0.19 | 0.964 | Li 83% |
| 24 | 2.25 to 5.28 | 0.15 | 0.20 | 0.964 | Li 82% |
| 25 | 2.28 to 5.41 | 0.21 | 0.21 | 0.963 | Li 78% |
| 26 | 2.45 to 5.42 | 0.16 | 0.19 | 0.962 | Li 84% |
| 27 | 2.49 to 5.46 | 0.19 | 0.19 | 0.961 | Li 80% |
| 28 | 2.51 to 5.49 | 0.21 | 0.26 | 0.960 | Li 80% |
| 29 | 2.72 to 5.54 | 0.20 | 0.19 | 0.959 | Li 83% |
| 30 | 2.85 to 5.56 | 0.22 | 0.18 | 0.958 | Li 82% |
| 31 | 2.90 to 5.57 | 0.23 | 0.19 | 0.957 | Li 81% |
| 32 | 2.92 to 5.59 | 0.27 | 0.19 | 0.956 | Li 78% |
| 33 | 2.98 to 5.60 | 0.27 | 0.20 | 0.955 | Li 78% |
| 34 | 3.13 to 5.62 | 0.29 | 0.26 | 0.954 | Li 78% |
| 35 | 3.20 to 5.63 | 0.31 | 0.22 | 0.953 | Li 75% |
| 36 | 3.29 to 5.63 | 0.32 | 0.26 | 0.952 | Li 80% |
| 37 | 3.31 to 5.69 | 0.31 | 0.22 | 0.951 | Li 80% |
| 38 | 3.46 to 5.76 | 0.34 | 0.26 | 0.950 | Li 79% |
| 39 | 3.51 to 5.78 | 0.34 | 0.28 | 0.950 | Li 81% |
| 40 | 3.57 to 5.85 | 0.34 | 0.24 | 0.949 | Li 81% |
| 41 | 3.59 to 5.87 | 0.34 | 0.20 | 0.947 | Li 81% |
| 42 | 3.70 to 5.93 | 0.37 | 0.22 | 0.946 | Li 80% |
| 43 | 3.78 to 6.02 | 0.38 | 0.26 | 0.945 | Li 82% |
| 44 | 3.83 to 6.08 | 0.36 | 0.25 | 0.944 | Li 83% |
| 45 | 3.87 to 6.14 | 0.39 | 0.28 | 0.943 | Li 84% |
| 46 | 3.91 to 6.20 | 0.37 | 0.24 | 0.942 | Li 86% |
| 47 | 3.93 to 6.25 | 0.44 | 0.27 | 0.941 | Li 80% |
| 48 | 3.96 to 6.38 | 0.42 | 0.25 | 0.940 | Li 84% |
| 49 | 3.99 to 6.44 | 0.44 | 0.21 | 0.939 | Li 81% |
| 50 | 4.03 to 6.52 | 0.46 | 0.23 | 0.938 | Li 82% |
| 51 | 4.05 to 6.59 | 0.46 | 0.23 | 0.937 | Li 84% |
| 52 | 4.08 to 6.67 | 0.48 | 0.20 | 0.936 | Li 81% |
| 53 | 4.10 to 6.75 | 0.46 | 0.20 | 0.935 | Li 83% |
| 54 | 4.14 to 6.89 | 0.46 | 0.20 | 0.934 | Li 84% |
| 55 | 4.26 to 6.99 | 0.45 | 0.18 | 0.933 | Li 86% |
| 56 | 4.27 to 7.02 | 0.46 | 0.20 | 0.932 | Li 86% |
| 57 | 4.31 to 7.18 | 0.49 | 0.22 | 0.930 | Li 84% |
| 58 | 4.42 to 7.21 | 0.47 | 0.18 | 0.930 | Li 85% |
| 59 | 4.47 to 7.22 | 0.49 | 0.18 | 0.929 | Li 85% |
| 60 | 4.50 to 7.24 | 0.51 | 0.19 | 0.928 | Li 84% |
| 61 | 4.61 to 7.25 | 0.48 | 0.14 | 0.926 | Li 88% |
| 62 | 4.70 to 7.26 | 0.52 | 0.14 | 0.925 | Li 86% |
| 63 | 4.72 to 7.31 | 0.56 | 0.20 | 0.924 | Li 82% |
| 64 | 4.85 to 7.33 | 0.53 | 0.17 | 0.923 | Li 88% |
| 65 | 4.89 to 7.35 | 0.57 | 0.17 | 0.922 | Li 82% |
| 66 | 4.93 to 7.41 | 0.56 | 0.16 | 0.920 | Li 86% |
| 67 | 4.94 to 7.43 | 0.56 | 0.15 | 0.919 | Li 88% |
| 68 | 5.05 to 7.50 | 0.56 | 0.17 | 0.918 | Li 86% |
| 69 | 5.11 to 7.61 | 0.55 | 0.13 | 0.916 | Li 90% |
| 70 | 5.21 to 7.74 | 0.56 | 0.14 | 0.915 | Li 90% |
| 71 | 5.28 to 7.79 | 0.57 | 0.14 | 0.914 | Li 92% |
| 72 | 5.29 to 7.81 | 0.58 | 0.16 | 0.912 | Li 93% |
| 73 | 5.40 to 7.85 | 0.60 | 0.18 | 0.911 | Li 89% |
| 74 | 5.44 to 8.06 | 0.61 | 0.13 | 0.910 | Li 91% |
| 75 | 5.47 to 8.08 | 0.60 | 0.14 | 0.908 | Li 91% |
| 76 | 5.60 to 8.14 | 0.65 | 0.12 | 0.907 | Li 91% |
| 77 | 5.65 to 8.18 | 0.67 | 0.11 | 0.906 | Li 91% |
| 78 | 5.68 to 8.22 | 0.63 | 0.12 | 0.905 | Li 93% |
| 79 | 5.72 to 8.28 | 0.65 | 0.13 | 0.903 | Li 93% |
| 80 | 5.83 to 8.28 | 0.66 | 0.13 | 0.902 | Li 92% |
| 81 | 5.86 to 8.30 | 0.67 | 0.11 | 0.901 | Li 92% |
| 82 | 5.99 to 8.31 | 0.69 | 0.15 | 0.899 | Li 90% |
| 83 | 6.07 to 8.36 | 0.69 | 0.11 | 0.898 | Li 93% |
| 84 | 6.12 to 8.40 | 0.72 | 0.12 | 0.896 | Li 93% |
| 85 | 6.16 to 8.44 | 0.72 | 0.10 | 0.895 | Li 95% |
| 86 | 6.20 to 8.48 | 0.72 | 0.09 | 0.893 | Li 96% |
| 87 | 6.25 to 8.50 | 0.73 | 0.09 | 0.892 | Li 96% |
| 88 | 6.27 to 8.54 | 0.74 | 0.10 | 0.890 | Li 97% |
| 89 | 6.36 to 8.55 | 0.74 | 0.08 | 0.889 | Li 99% |
| 90 | 6.37 to 8.60 | 0.75 | 0.08 | 0.888 | Li 98% |
| 91 | 6.41 to 8.63 | 0.76 | 0.09 | 0.886 | Li 99% |
| 92 | 6.45 to 8.65 | 0.78 | 0.09 | 0.885 | Li 99% |
| 93 | 6.48 to 8.67 | 0.79 | 0.08 | 0.884 | Li 98% |
| 94 | 6.50 to 8.69 | 0.78 | 0.08 | 0.883 | Li 98% |
| 95 | 6.55 to 8.71 | 0.79 | 0.09 | 0.881 | Li 99% |
| 96 | 6.63 to 8.72 | 0.79 | 0.09 | 0.880 | Li 98% |
| 97 | 6.68 to 8.79 | 0.78 | 0.11 | 0.877 | Li 99% |
| 98 | 6.71 to 8.89 | 0.79 | 0.10 | 0.876 | Li 99% |
| 99 | 6.72 to 9.16 | 0.81 | 0.10 | 0.874 | Li 100% |
| 100 | 6.73 to 9.17 | 0.82 | 0.09 | 0.872 | Li 99% |
| 101 | 6.75 to 9.20 | 0.83 | 0.09 | 0.870 | Li 100% |
| 102 | 6.79 to 9.21 | 0.84 | 0.09 | 0.868 | Li 99% |
| 103 | 6.86 to 9.21 | 0.85 | 0.09 | 0.866 | Li 99% |
| 104 | 6.94 to 9.28 | 0.85 | 0.11 | 0.865 | Li 100% |
| 105 | 7.10 to 9.33 | 0.85 | 0.11 | 0.863 | Li 100% |
| 106 | 7.31 to 9.36 | 0.85 | 0.12 | 0.862 | Li 100% |
| 107 | 7.44 to 9.38 | 0.86 | 0.12 | 0.860 | Li 100% |
| 108 | 7.44 to 9.39 | 0.84 | 0.12 | 0.858 | Li 99% |
| 109 | 7.45 to 9.42 | 0.84 | 0.12 | 0.857 | Li 99% |
| 110 | 7.46 to 9.45 | 0.86 | 0.11 | 0.855 | Li 100% |
| 111 | 7.48 to 9.46 | 0.87 | 0.10 | 0.853 | Li 100% |
| 112 | 7.49 to 9.48 | 0.87 | 0.11 | 0.851 | Li 100% |
| 113 | 7.58 to 9.50 | 0.89 | 0.10 | 0.850 | Li 100% |
| 114 | 7.61 to 9.52 | 0.90 | 0.10 | 0.849 | Li 100% |
| 115 | 7.77 to 9.54 | 0.92 | 0.09 | 0.847 | Li 100% |
| 116 | 7.87 to 9.54 | 0.92 | 0.09 | 0.846 | Li 100% |
| 117 | 7.93 to 9.57 | 0.94 | 0.08 | 0.845 | Li 100% |
| 118 | 8.09 to 9.58 | 0.94 | 0.06 | 0.844 | Li 100% |
| 119 | 8.20 to 9.62 | 0.94 | 0.08 | 0.843 | Li 100% |
| 120 | 8.31 to 9.62 | 0.96 | 0.06 | 0.842 | Li 100% |
| 121 | 8.53 to 9.64 | 0.96 | 0.06 | 0.841 | Li 100% |
| 122 | 8.59 to 9.65 | 0.96 | 0.06 | 0.840 | Li 100% |
| 123 | 8.84 to 9.69 | 0.97 | 0.06 | 0.838 | Li 100% |
| 124 | 8.86 to 9.69 | 0.98 | 0.06 | 0.838 | Li 100% |
| 125 | 9.03 to 9.70 | 0.99 | 0.05 | 0.836 | Li 100% |
| 126 | 9.06 to 9.71 | 0.99 | 0.05 | 0.835 | Li 100% |
| 127 | 9.09 to 9.74 | 1.00 | 0.04 | 0.833 | Li 100% |
| 128 | 9.11 to 9.74 | 1.01 | 0.04 | 0.832 | Li 100% |
| 129 | 9.11 to 9.75 | 1.03 | 0.05 | 0.831 | Li 100% |
| 130 | 9.14 to 9.76 | 1.04 | 0.04 | 0.830 | Li 100% |
| 131 | 9.17 to 9.78 | 1.05 | 0.04 | 0.828 | Li 100% |
| 132 | 9.18 to 9.79 | 1.05 | 0.05 | 0.827 | Li 100% |
| 133 | 9.19 to 9.82 | 1.05 | 0.05 | 0.826 | Li 100% |
| 134 | 9.20 to 9.83 | 1.05 | 0.06 | 0.825 | Li 100% |
| 135 | 9.23 to 9.85 | 1.05 | 0.04 | 0.825 | Li 100% |
| 136 | 9.24 to 9.86 | 1.08 | 0.03 | 0.824 | Li 100% |
| 137 | 9.39 to 9.90 | 1.06 | 0.09 | 0.822 | Li 99% |
| 138 | 9.43 to 9.93 | 1.04 | 0.10 | 0.822 | Li 100% |

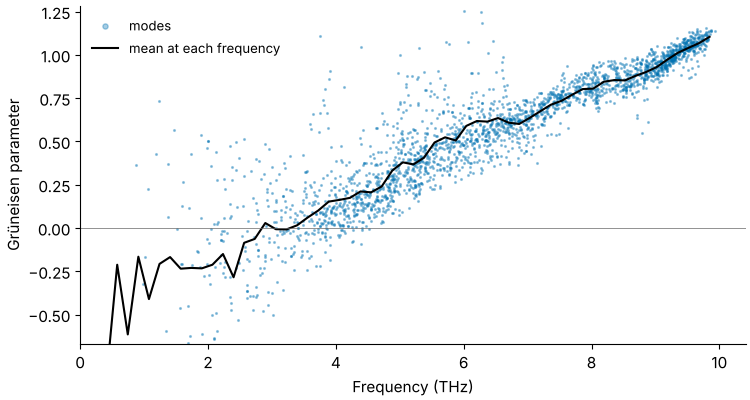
The volume Grüneisen parameters of 2,500 modes of S5 picked at random from the mesh, of which 22 lie outside the plot. A positive one softens as the crystal swells. Modes with a negative one hold 8.7% of the heat capacity at 300 K.

#### Expansion to first order

Warming at a fixed cell builds up a thermal pressure, positive in compression, whose slope with temperature is Σ c·γᵢ/V over the modes, where c is a mode's heat capacity. Letting the cell yield turns that into α = S·Σ c·γ/V. At 300 K, Cv = 2.7287 k per atom and V = 20.378 Å³ per atom, so Cv/V = 1.8488 MPa/K.

| Direction | γ, weighted by heat capacity | Thermal pressure's slope (MPa/K) | α (10⁻⁶/K) |
| --- | --- | --- | --- |
| xx | 0.626 | 1.158 | 19.08 |
| yy | 0.432 | 0.798 | 7.58 |
| zz | 0.535 | 0.989 | 28.76 |
| yz | 0.000 | 0.000 | −0.03 |
| xz | 0.001 | 0.002 | 0.38 |
| xy | 0.002 | 0.004 | 0.38 |

The first three add up to a volume coefficient of 55.4×10⁻⁶/K, and the shears are engineering strains. The tensor's principal values are 7.6, 19.1, 28.8×10⁻⁶/K. Zero-point motion alone swells the static cell by 1.18% in volume. The heat capacity at constant pressure adds T·V·α·C·α, which is 0.0251 k per atom at 300 K.

| T (K) | γ = αBV/Cv | α along a (10⁻⁶/K) | along b | along c | α volume | Volume over the static one (%) | Cp (J/(K mol of atoms)) |
| --- | --- | --- | --- | --- | --- | --- | --- |
| 30 | −0.006 | 0.51 | −1.01 | 0.46 | −0.03 | 1.184 | 1.122 |
| 40 | 0.092 | 1.45 | −1.41 | 0.96 | 1.00 | 1.184 | 2.367 |
| 50 | 0.174 | 2.81 | −1.50 | 1.86 | 3.17 | 1.186 | 3.960 |
| 75 | 0.318 | 6.81 | −0.44 | 6.02 | 12.39 | 1.205 | 8.442 |
| 100 | 0.400 | 10.31 | 1.33 | 11.25 | 22.89 | 1.249 | 12.420 |
| 125 | 0.447 | 12.91 | 2.97 | 15.88 | 31.78 | 1.318 | 15.447 |
| 150 | 0.475 | 14.78 | 4.27 | 19.51 | 38.57 | 1.406 | 17.645 |
| 200 | 0.506 | 17.08 | 5.99 | 24.31 | 47.39 | 1.624 | 20.407 |
| 250 | 0.521 | 18.33 | 6.98 | 27.07 | 52.40 | 1.874 | 21.955 |
| 300 | 0.530 | 19.08 | 7.58 | 28.74 | 55.42 | 2.144 | 22.896 |
| 350 | 0.535 | 19.55 | 7.97 | 29.82 | 57.35 | 2.427 | 23.513 |
| 400 | 0.538 | 19.87 | 8.23 | 30.55 | 58.66 | 2.717 | 23.942 |
| 450 | 0.540 | 20.09 | 8.41 | 31.06 | 59.58 | 3.012 | 24.257 |
| 500 | 0.542 | 20.25 | 8.55 | 31.43 | 60.25 | 3.312 | 24.499 |
| 600 | 0.544 | 20.46 | 8.72 | 31.93 | 61.13 | 3.919 | 24.851 |
| 700 | 0.546 | 20.59 | 8.83 | 32.23 | 61.67 | 4.534 | 25.101 |
| 800 | 0.547 | 20.68 | 8.90 | 32.43 | 62.03 | 5.152 | 25.296 |
| 900 | 0.547 | 20.74 | 8.95 | 32.57 | 62.28 | 5.774 | 25.459 |

Under 30 K the mesh is too coarse for the few modes that count. By 1000 K the strain from warming has passed 1.7% in the mean or 3% in one direction, and a theory of first order gives no value.

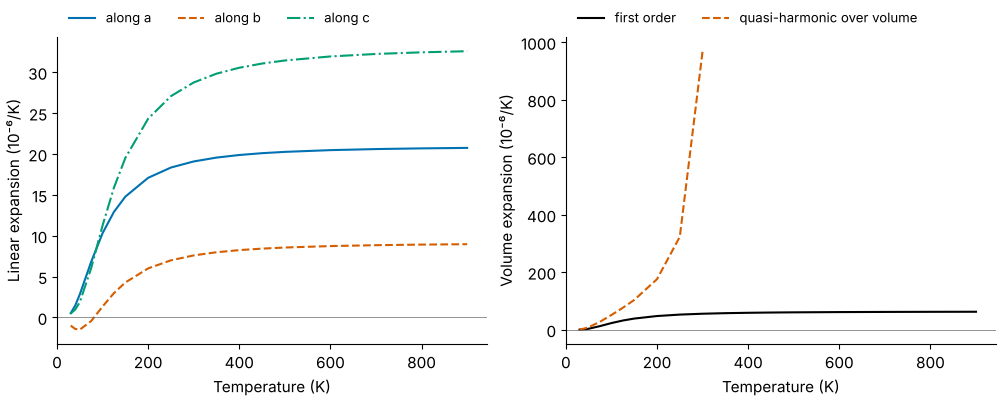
The coefficients of thermal expansion of S5, along the conventional cell's axes to first order (left) and of its volume (right). The first-order curves end before the strain from warming passes 1.7% in the mean or 3% in one direction. The quasi-harmonic curve ends where its least free energy leaves the volumes in the fit, or at 1,000 K.

#### The quasi-harmonic approximation over volume

At each of these volumes the cell's shape and the atoms were relaxed in the static potential, and the phonons were calculated again. Energies are in meV per atom, the static one being measured from the static minimum.

| Change (%) | Volume (Å³/atom) | Static energy | Static pressure (GPa) | Lowest mode (THz) | Mean (THz) | Phonons' free energy at 0 K | 300 K | 600 K | 900 K | In the fit |
| --- | --- | --- | --- | --- | --- | --- | --- | --- | --- | --- |
| −3.5 | 19.665 | 1.42 | 0.655 | 0.22 | 6.590 | 40.88 | 1.99 | −109.47 | −260.22 | no |
| −2.0 | 19.970 | 0.46 | 0.361 | 0.21 | 6.490 | 40.26 | 0.80 | −111.68 | −263.48 | no |
| −1.0 | 20.174 | 0.11 | 0.178 | 0.21 | 6.446 | 39.99 | 0.30 | −112.58 | −264.81 | yes |
| 0.0 | 20.378 | 0.00 | 0.000 | 0.22 | 6.403 | 39.72 | −0.17 | −113.45 | −266.08 | yes |
| 1.0 | 20.582 | 0.11 | −0.175 | 0.22 | 6.359 | 39.45 | −0.66 | −114.34 | −267.40 | yes |
| 2.0 | 20.785 | 0.44 | −0.349 | 0.22 | 6.311 | 39.15 | −1.23 | −115.39 | −268.95 | yes |
| 3.5 | 21.091 | 1.36 | −0.606 | 0.22 | 6.217 | 38.57 | −2.37 | −117.51 | −272.08 | yes |
| 5.0 | 21.397 | 2.75 | −0.855 | 0.21 | 6.090 | 37.78 | −4.01 | −120.56 | −276.59 | yes |
| 7.0 | 21.804 | 5.33 | −1.163 | 0.21 | 5.886 | 36.51 | −6.74 | −125.69 | −284.18 | yes |
| 9.5 | 22.314 | 9.55 | −1.486 | 0.19 | 5.606 | 34.78 | −10.77 | −133.30 | −295.48 | yes |

Modes that are imaginary or under 0.1 THz are left out of the sums, and take their entropy with them. So the fit uses the longest run of volumes round the static one in which a real lowest mode keeps a third of its frequency, the share that is left out changes by under 0.05%, the cell relaxed, and the results lie on smooth curves.

The static energy is fitted by a third-order Birch–Murnaghan curve, which gives the calculated pressures within 0.03 GPa, and the phonons' free energy by a parabola, which misses it at 300 K by at most 0.093 meV per atom. Their sum F is least at the equilibrium volume. There B = V·∂²F/∂V², α = (∂s/∂V)/B with s the entropy, and Cp = Cv + T·V·B·α².

| T (K) | Volume (Å³/atom) | B (GPa) | α volume (10⁻⁶/K) | The same to first order | Cp (J/(K mol of atoms)) |
| --- | --- | --- | --- | --- | --- |
| 0 | 20.6811 | 13.3 | 0.0 | 0.0 | 0.000 |
| 50 | 20.6832 | 13.1 | 8.5 | 3.2 | 3.998 |
| 75 | 20.6918 | 12.8 | 27.5 | 12.4 | 8.553 |
| 100 | 20.7121 | 12.3 | 51.1 | 22.9 | 12.594 |
| 125 | 20.7453 | 11.5 | 76.2 | 31.8 | 15.686 |
| 150 | 20.7918 | 10.7 | 103.3 | 38.6 | 17.980 |
| 200 | 20.9341 | 8.8 | 175.7 | 47.4 | 21.172 |
| 250 | 21.1850 | 6.5 | 323.0 | 52.4 | 24.169 |
| 300 | 21.7621 | 3.3 | 968.8 | 55.4 | 35.088 |

By 350 K the least free energy has left the volumes in the fit, and no value is given.

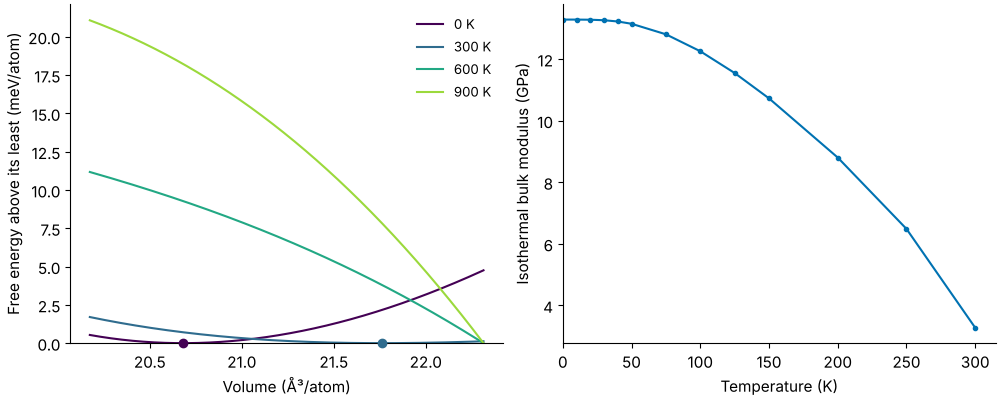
The fitted quasi-harmonic free energy of S5 against volume, each curve measured from its own lowest value, with a dot on each minimum that lies inside the range (left). The bulk modulus is the curvature at the minimum (right).

#### Error bars

The first-order calculation was repeated with a supercell of 1794 atoms, a mesh of 16×10×2 and strains of ±1.0%. Its lowest mode is 0.28 THz. At 300 K the two runs give the following.

| Run | α along a (10⁻⁶/K) | along b | along c | α volume | γ = αBV/Cv | Static B (GPa) | Cp (J/(K mol of atoms)) | Entropy (J/(K mol of atoms)) |
| --- | --- | --- | --- | --- | --- | --- | --- | --- |
| Main | 19.08 | 7.58 | 28.74 | 55.42 | 0.53 | 17.67 | 22.90 | 27.37 |
| Repeated | 19.16 | 7.90 | 28.61 | 55.68 | 0.53 | 17.66 | 22.90 | 27.37 |

The fit over volume was repeated without an outer volume.

| Fit | B (GPa) | α volume (10⁻⁶/K) |
| --- | --- | --- |
| All volumes | 3.27 | 968.80 |
| Without the smallest | 2.54 | 1284.62 |
| Without the largest | 3.65 | 886.40 |

| Value | Source | Arithmetic | Change |
| --- | --- | --- | --- |
| Volume expansion, first order (10⁻⁶/K) | supercell, mesh and strain | 55.68 − 55.42 | 0.26 |
| Volume expansion, first order (10⁻⁶/K) | the two theories | 968.80 − 55.42 | 913.38 |
| Volume expansion, quasi-harmonic over volume (10⁻⁶/K) | the two theories | 55.42 − 968.80 | −913.38 |
| Volume expansion, quasi-harmonic over volume (10⁻⁶/K) | the fit's range | 1284.62 − 968.80 | 315.82 |
| Grüneisen parameter, αBV/Cv | supercell, mesh and strain | 0.53 − 0.53 | 0.00 |
| Grüneisen parameter, αBV/Cv | the two theories | 913.38 × 0.0096, which is BV/Cv in 10⁶ K | 8.77 |
| Cp (J/(K mol of atoms)) | supercell, mesh and strain | 22.90 − 22.90 | 0.00 |
| Cp (J/(K mol of atoms)) | the expansion's bar | 2 × 913.38/55.42 × 0.21, which is Cp − Cv | 6.92 |
| Vibrational entropy (J/(K mol of atoms)) | supercell, mesh and strain | 27.37 − 27.37 | 0.00 |
| Static bulk modulus (GPa) | supercell, mesh and strain | 17.66 − 17.67 | −0.01 |
| Bulk modulus, quasi-harmonic over volume (GPa) | the fit's range | 2.54 − 3.27 | −0.73 |

A value's bar is the root of the sum of the squares of its changes, and at least one in the last place that is printed.

### The polymorph's values

| At 300 K | Value | Error bar | The bar covers |
| --- | --- | --- | --- |
| Volume expansion, first order (10⁻⁶/K) | 55.4 | ±913.4 | supercell, mesh and strain; the two theories |
| Volume expansion, quasi-harmonic over volume (10⁻⁶/K) | 968.8 | ±966.4 | the two theories; the fit's range |
| Grüneisen parameter, αBV/Cv | 0.53 | ±8.77 | supercell, mesh and strain; the two theories |
| Cp (J/(K mol of atoms)) | 22.90 | ±6.92 | supercell, mesh and strain; the expansion's bar |
| Vibrational entropy (J/(K mol of atoms)) | 27.37 | ±0.01 | supercell, mesh and strain |
| Static bulk modulus (GPa) | 17.7 | ±0.1 | supercell, mesh and strain |
| Bulk modulus, quasi-harmonic over volume (GPa) | 3.3 | ±0.7 | the fit's range |
| Cp (J/(g K)) | 1.427 | ±0.431 | supercell, mesh and strain; the expansion's bar |
| Debye temperature of the hot limit, from the mean square frequency (K) | 419 | not calculated | nothing |

The linear expansion of S5 at 300 K, to first order and in 10⁻⁶/K, is:

| Run | Along a | Along b | Along c | Least principal value | Middle | Greatest |
| --- | --- | --- | --- | --- | --- | --- |
| Main | 19.1 | 7.6 | 28.7 | 7.6 | 19.1 | 28.8 |
| Repeated with other settings | 19.2 | 7.9 | 28.6 | 7.9 | 19.2 | 28.6 |

As a test, six supercells were drawn from the harmonic phonons' own distribution of displacements, with zero-point motion. This is the rms force that the harmonic constants miss in them, as a share of the whole, at the first of 100, 300 and 600 K where it passes 40%. The test's supercell is smaller than the phonons', and has harmonic constants of its own. A large share need not shift an element's mean frequency much.

| T (K) | All atoms of S5 | Li | Ti | Zr |
| --- | --- | --- | --- | --- |
| 600 | 40% | 44% | 29% | 29% |

No bar covers anharmonicity beyond the quasi-harmonic level or the functional's error. Even at 100 K the two routes give 22.9 and 51.1 × 10⁻⁶/K for S5, so their difference may be partly numerical. For Li in S5 44% of the rms force isn't harmonic at 600 K, so that element's motion is rough from there. Values above room temperature assume that the phase survives. The electrons' heat capacity is left out.

## Thermal conductivity of the lattice of polymorph S5

The phonons here are calculated in the learned interatomic potential that was used for the structure search.

Phonons carry heat in two ways. Each mode travels as a particle until it is scattered, which gives κ = Σ c·v·v·τ/V from its heat capacity c, group velocity v and lifetime τ. Where branches lie closer together than their widths, heat also passes between them like a wave. That second part, the coherence, comes from the terms of the Green–Kubo formula that join two different branches at one wave vector, each weighted by a Lorentzian of their difference in frequency with the sum of their widths. It is negligible in simple crystals, but its share grows with temperature, and it can dominate in large or soft cells. Both need the modes' widths, and so the cubic part of the energy.

### Polymorph S5

The structure (46 atoms in the primitive cell) is at rest in the potential, and its harmonic constants come from a supercell of 3496 atoms.

#### How anharmonic it is

Six supercells were drawn at each temperature from the harmonic phonons' own distribution of displacements, with zero-point motion and without modes under 0.3 THz. The measure is the rms of the force that the harmonic constants miss, over the rms of the whole force. The test's supercell is smaller than the phonons', and has harmonic constants of its own. Perturbation theory is taken here to be rough where that passes 0.4.

| T (K) | All atoms | Li | Ti | Zr |
| --- | --- | --- | --- | --- |
| 100 | 0.194 | 0.217 | 0.126 | 0.138 |
| 300 | 0.282 | 0.314 | 0.214 | 0.218 |
| 600 | 0.395 | 0.436 | 0.287 | 0.294 |

#### Third-order force constants

Each atom of the primitive cell was moved by ±0.03 Å along each axis, together with each atom within 5.74 Å of it, in a supercell of 506 atoms. That took 64,584 supercells. From the force F on a third atom, Φ = −[F(+,+) − F(+,−) − F(−,+) + F(−,−)]/(4h²), where h is the step. The constants were kept for the 34,546 ordered sets of three atoms, the first in the primitive cell, that all lie within that range of one another. They should not depend on the order of the three, and averaging over the orders changed them by 3.02%. They should also sum to zero over any one atom, since moving the whole crystal costs nothing. The cut-off breaks that rule slightly, and restoring it changed them by 4.92%.

#### Widths

A mode decays into two others, or merges with one, at a rate given by the golden rule, and its width is that rate over 2π. The sum runs over a mesh of 162 wave vectors, of which 82 are distinct, with tetrahedra for the conservation of energy. Natural isotopes add a width that doesn't depend on temperature. Widths here are full widths in THz, and a lifetime is τ = 1/(2π × width). These are the optical modes at Γ. The rule fails for a mode that is wider than its frequency, and overstates the isotopes' width in a flat branch.

| Mode | THz | Width at 100 K | 300 K | 600 K | From isotopes | Lifetime at 300 K (ps) |
| --- | --- | --- | --- | --- | --- | --- |
| 4 | 0.32 | 0.0044 | 0.0186 | 0.0386 | 0.0000 | 8.56 |
| 5 | 0.35 | 0.0027 | 0.0110 | 0.0229 | 0.0000 | 14.4 |
| 6 | 0.53 | 0.0070 | 0.0291 | 0.0604 | 0.0000 | 5.46 |
| 7 | 0.57 | 0.0042 | 0.0176 | 0.0366 | 0.0000 | 9.03 |
| 8 | 0.69 | 0.0019 | 0.0081 | 0.0169 | 0.0000 | 19.6 |
| 9 | 0.84 | 0.0125 | 0.0530 | 0.1101 | 0.0000 | 3.00 |
| 10 | 0.90 | 0.0075 | 0.0324 | 0.0675 | 0.0000 | 4.91 |
| 11 | 1.02 | 0.0145 | 0.0594 | 0.1230 | 0.0000 | 2.68 |
| 12 | 1.10 | 0.0088 | 0.0368 | 0.0765 | 0.0000 | 4.32 |
| 13 | 1.13 | 0.0037 | 0.0173 | 0.0365 | 0.0000 | 9.17 |
| 14 | 1.26 | 0.0157 | 0.0656 | 0.1361 | 0.0000 | 2.43 |
| 15 | 1.35 | 0.0111 | 0.0471 | 0.0981 | 0.0000 | 3.37 |
| 16 | 1.38 | 0.0208 | 0.0934 | 0.1956 | 0.0000 | 1.70 |
| 17 | 1.49 | 0.0169 | 0.0763 | 0.1598 | 0.0000 | 2.09 |
| 18 | 1.68 | 0.0318 | 0.1443 | 0.3023 | 0.0001 | 1.10 |
| 19 | 1.78 | 0.0078 | 0.0390 | 0.0826 | 0.0001 | 4.07 |
| 20 | 1.83 | 0.0218 | 0.1011 | 0.2125 | 0.0001 | 1.57 |
| 21 | 1.92 | 0.0365 | 0.1672 | 0.3507 | 0.0001 | 0.951 |
| 22 | 2.08 | 0.0222 | 0.1002 | 0.2100 | 0.0002 | 1.58 |
| 23 | 2.10 | 0.0122 | 0.0533 | 0.1112 | 0.0004 | 2.97 |
| 24 | 2.19 | 0.0425 | 0.1948 | 0.4086 | 0.0003 | 0.816 |
| 25 | 2.27 | 0.0202 | 0.0862 | 0.1795 | 0.0006 | 1.83 |
| 26 | 2.43 | 0.0463 | 0.2170 | 0.4560 | 0.0004 | 0.732 |
| 27 | 2.47 | 0.0311 | 0.1501 | 0.3167 | 0.0004 | 1.06 |
| 28 | 2.47 | 0.0167 | 0.0740 | 0.1547 | 0.0006 | 2.14 |
| 29 | 2.66 | 0.0500 | 0.2334 | 0.4904 | 0.0006 | 0.680 |
| 30 | 2.83 | 0.0345 | 0.1702 | 0.3599 | 0.0007 | 0.931 |
| 31 | 2.85 | 0.0447 | 0.2043 | 0.4283 | 0.0007 | 0.776 |
| 32 | 2.89 | 0.0155 | 0.0750 | 0.1584 | 0.0009 | 2.10 |
| 33 | 2.93 | 0.0287 | 0.1252 | 0.2612 | 0.0008 | 1.26 |
| 34 | 3.09 | 0.0499 | 0.2287 | 0.4795 | 0.0011 | 0.693 |
| 35 | 3.18 | 0.0399 | 0.1973 | 0.4172 | 0.0010 | 0.802 |
| 36 | 3.25 | 0.0447 | 0.2005 | 0.4195 | 0.0013 | 0.789 |
| 37 | 3.25 | 0.0329 | 0.1443 | 0.3013 | 0.0012 | 1.09 |
| 38 | 3.40 | 0.0571 | 0.2626 | 0.5509 | 0.0016 | 0.602 |
| 39 | 3.55 | 0.0480 | 0.2324 | 0.4901 | 0.0016 | 0.680 |
| 40 | 3.56 | 0.0434 | 0.2027 | 0.4260 | 0.0021 | 0.777 |
| 41 | 3.57 | 0.0375 | 0.1731 | 0.3634 | 0.0022 | 0.908 |
| 42 | 3.63 | 0.0451 | 0.2083 | 0.4371 | 0.0020 | 0.757 |
| 43 | 3.76 | 0.0491 | 0.2242 | 0.4699 | 0.0023 | 0.703 |
| 44 | 3.81 | 0.0672 | 0.3135 | 0.6580 | 0.0030 | 0.503 |
| 45 | 3.85 | 0.0760 | 0.3416 | 0.7159 | 0.0036 | 0.461 |
| 46 | 3.90 | 0.0298 | 0.1262 | 0.2629 | 0.0024 | 1.24 |
| 47 | 3.91 | 0.0624 | 0.2884 | 0.6047 | 0.0034 | 0.546 |
| 48 | 3.93 | 0.0438 | 0.2096 | 0.4415 | 0.0026 | 0.750 |
| 49 | 3.96 | 0.0408 | 0.1857 | 0.3897 | 0.0045 | 0.837 |
| 50 | 3.98 | 0.0717 | 0.3277 | 0.6862 | 0.0039 | 0.480 |
| 51 | 3.99 | 0.0734 | 0.3254 | 0.6810 | 0.0039 | 0.483 |
| 52 | 4.03 | 0.0722 | 0.3298 | 0.6907 | 0.0042 | 0.477 |
| 53 | 4.04 | 0.0693 | 0.3093 | 0.6474 | 0.0041 | 0.508 |
| 54 | 4.18 | 0.0674 | 0.3046 | 0.6386 | 0.0049 | 0.514 |
| 55 | 4.23 | 0.0468 | 0.2076 | 0.4347 | 0.0047 | 0.750 |
| 56 | 4.27 | 0.0411 | 0.1958 | 0.4124 | 0.0050 | 0.793 |
| 57 | 4.29 | 0.0517 | 0.2317 | 0.4854 | 0.0040 | 0.675 |
| 58 | 4.43 | 0.0495 | 0.2164 | 0.4526 | 0.0063 | 0.715 |
| 59 | 4.51 | 0.0455 | 0.2015 | 0.4218 | 0.0050 | 0.771 |
| 60 | 4.55 | 0.0369 | 0.1571 | 0.3278 | 0.0060 | 0.975 |
| 61 | 4.61 | 0.0619 | 0.2805 | 0.5882 | 0.0070 | 0.554 |
| 62 | 4.69 | 0.0410 | 0.1589 | 0.3284 | 0.0060 | 0.965 |
| 63 | 4.69 | 0.0432 | 0.1815 | 0.3782 | 0.0066 | 0.846 |
| 64 | 4.84 | 0.0547 | 0.1815 | 0.3679 | 0.0049 | 0.854 |
| 65 | 4.91 | 0.0583 | 0.2603 | 0.5451 | 0.0077 | 0.594 |
| 66 | 4.93 | 0.0410 | 0.1674 | 0.3476 | 0.0082 | 0.906 |
| 67 | 4.93 | 0.0497 | 0.2069 | 0.4306 | 0.0081 | 0.740 |
| 68 | 5.10 | 0.0615 | 0.2701 | 0.5645 | 0.0086 | 0.571 |
| 69 | 5.13 | 0.0348 | 0.1488 | 0.3103 | 0.0102 | 1.00 |
| 70 | 5.26 | 0.0461 | 0.1828 | 0.3787 | 0.0078 | 0.835 |
| 71 | 5.30 | 0.0341 | 0.1482 | 0.3095 | 0.0139 | 0.982 |
| 72 | 5.39 | 0.0338 | 0.1493 | 0.3121 | 0.0130 | 0.981 |
| 73 | 5.40 | 0.0549 | 0.2296 | 0.4776 | 0.0089 | 0.667 |
| 74 | 5.43 | 0.0525 | 0.1988 | 0.4096 | 0.0070 | 0.774 |
| 75 | 5.58 | 0.0517 | 0.2103 | 0.4363 | 0.0094 | 0.724 |
| 76 | 5.66 | 0.0323 | 0.1285 | 0.2661 | 0.0101 | 1.15 |
| 77 | 5.69 | 0.0349 | 0.1348 | 0.2781 | 0.0102 | 1.10 |
| 78 | 5.78 | 0.0385 | 0.1286 | 0.2615 | 0.0085 | 1.16 |
| 79 | 5.85 | 0.0403 | 0.1406 | 0.2872 | 0.0078 | 1.07 |
| 80 | 5.86 | 0.0464 | 0.1696 | 0.3480 | 0.0088 | 0.892 |
| 81 | 5.99 | 0.0494 | 0.1823 | 0.3745 | 0.0090 | 0.832 |
| 82 | 6.00 | 0.0409 | 0.1291 | 0.2607 | 0.0073 | 1.17 |
| 83 | 6.11 | 0.0447 | 0.1315 | 0.2632 | 0.0090 | 1.13 |
| 84 | 6.11 | 0.0449 | 0.1307 | 0.2614 | 0.0093 | 1.14 |
| 85 | 6.23 | 0.0531 | 0.1919 | 0.3932 | 0.0102 | 0.788 |
| 86 | 6.41 | 0.0537 | 0.1978 | 0.4059 | 0.0134 | 0.754 |
| 87 | 6.42 | 0.0442 | 0.1366 | 0.2750 | 0.0122 | 1.07 |
| 88 | 6.59 | 0.0572 | 0.1700 | 0.3407 | 0.0137 | 0.867 |
| 89 | 6.62 | 0.0530 | 0.1889 | 0.3864 | 0.0154 | 0.779 |
| 90 | 6.81 | 0.0512 | 0.1803 | 0.3683 | 0.0200 | 0.795 |
| 91 | 6.94 | 0.0577 | 0.1608 | 0.3197 | 0.0164 | 0.898 |
| 92 | 6.99 | 0.0491 | 0.1672 | 0.3402 | 0.0225 | 0.839 |
| 93 | 7.08 | 0.0638 | 0.1755 | 0.3484 | 0.0205 | 0.812 |
| 94 | 7.14 | 0.0471 | 0.1570 | 0.3186 | 0.0233 | 0.883 |
| 95 | 7.26 | 0.0463 | 0.1508 | 0.3054 | 0.0213 | 0.924 |
| 96 | 7.36 | 0.0457 | 0.1462 | 0.2953 | 0.0233 | 0.939 |
| 97 | 7.43 | 0.0722 | 0.1887 | 0.3720 | 0.0194 | 0.765 |
| 98 | 7.43 | 0.0464 | 0.1474 | 0.2975 | 0.0220 | 0.940 |
| 99 | 7.48 | 0.0455 | 0.1439 | 0.2904 | 0.0220 | 0.959 |
| 100 | 7.54 | 0.0706 | 0.1842 | 0.3632 | 0.0196 | 0.781 |
| 101 | 7.87 | 0.0910 | 0.2282 | 0.4475 | 0.0287 | 0.620 |
| 102 | 7.96 | 0.0773 | 0.1930 | 0.3784 | 0.0249 | 0.730 |
| 103 | 8.27 | 0.1174 | 0.2856 | 0.5580 | 0.0197 | 0.521 |
| 104 | 8.33 | 0.0920 | 0.2230 | 0.4354 | 0.0224 | 0.649 |
| 105 | 8.60 | 0.1370 | 0.3277 | 0.6385 | 0.0245 | 0.452 |
| 106 | 8.65 | 0.1141 | 0.2702 | 0.5259 | 0.0229 | 0.543 |
| 107 | 8.88 | 0.1683 | 0.3965 | 0.7709 | 0.0305 | 0.373 |
| 108 | 8.91 | 0.2272 | 0.5398 | 1.0506 | 0.0362 | 0.276 |
| 109 | 8.92 | 0.2246 | 0.5334 | 1.0381 | 0.0360 | 0.280 |
| 110 | 8.93 | 0.1544 | 0.3607 | 0.7005 | 0.0310 | 0.406 |
| 111 | 9.01 | 0.2298 | 0.5421 | 1.0542 | 0.0570 | 0.266 |
| 112 | 9.02 | 0.2224 | 0.5233 | 1.0173 | 0.0650 | 0.271 |
| 113 | 9.03 | 0.2309 | 0.5418 | 1.0529 | 0.0638 | 0.263 |
| 114 | 9.06 | 0.2266 | 0.5317 | 1.0334 | 0.0771 | 0.261 |
| 115 | 9.09 | 0.2034 | 0.4775 | 0.9281 | 0.0809 | 0.285 |
| 116 | 9.11 | 0.1758 | 0.4107 | 0.7976 | 0.0650 | 0.335 |
| 117 | 9.13 | 0.1880 | 0.4401 | 0.8551 | 0.0736 | 0.310 |
| 118 | 9.16 | 0.2036 | 0.4723 | 0.9163 | 0.0444 | 0.308 |
| 119 | 9.18 | 0.1789 | 0.4174 | 0.8105 | 0.0624 | 0.332 |
| 120 | 9.22 | 0.1709 | 0.3983 | 0.7733 | 0.0554 | 0.351 |
| 121 | 9.26 | 0.1798 | 0.4169 | 0.8089 | 0.0494 | 0.341 |
| 122 | 9.28 | 0.1592 | 0.3702 | 0.7185 | 0.0588 | 0.371 |
| 123 | 9.32 | 0.2133 | 0.4931 | 0.9561 | 0.0609 | 0.287 |
| 124 | 9.33 | 0.1512 | 0.3510 | 0.6810 | 0.0525 | 0.395 |
| 125 | 9.36 | 0.2193 | 0.5050 | 0.9788 | 0.0487 | 0.287 |
| 126 | 9.37 | 0.1338 | 0.3103 | 0.6020 | 0.0450 | 0.448 |
| 127 | 9.41 | 0.1286 | 0.2971 | 0.5761 | 0.0400 | 0.472 |
| 128 | 9.46 | 0.1280 | 0.2949 | 0.5716 | 0.0392 | 0.476 |
| 129 | 9.48 | 0.2953 | 0.6769 | 1.3110 | 0.0731 | 0.212 |
| 130 | 9.51 | 0.1281 | 0.2944 | 0.5703 | 0.0415 | 0.474 |
| 131 | 9.55 | 0.1275 | 0.2929 | 0.5674 | 0.0438 | 0.473 |
| 132 | 9.56 | 0.3268 | 0.7468 | 1.4456 | 0.0561 | 0.198 |
| 133 | 9.57 | 0.1285 | 0.2949 | 0.5711 | 0.0453 | 0.468 |
| 134 | 9.59 | 0.3076 | 0.7026 | 1.3600 | 0.0627 | 0.208 |
| 135 | 9.59 | 0.1254 | 0.2878 | 0.5573 | 0.0445 | 0.479 |
| 136 | 9.60 | 0.1250 | 0.2867 | 0.5553 | 0.0430 | 0.483 |
| 137 | 9.70 | 0.2194 | 0.5005 | 0.9686 | 0.0994 | 0.265 |
| 138 | 9.72 | 0.2170 | 0.4954 | 0.9587 | 0.1214 | 0.258 |

Over the whole mesh at 300 K, with the branches numbered by frequency and the means weighted by heat capacity:

| Branch | Mean THz | Heat capacity (kJ/(m³ K)) | Mean speed (km/s) | Mean width (THz) | Particle conductivity (mW/(m K)) |
| --- | --- | --- | --- | --- | --- |
| 1 | 1.79 | 14.3 | 1.175 | 0.0638 | 46.5 |
| 2 | 2.06 | 14.5 | 1.207 | 0.0697 | 57.2 |
| 3 | 2.30 | 14.5 | 1.132 | 0.0752 | 62.1 |
| 4 | 2.41 | 14.5 | 1.361 | 0.0749 | 25.2 |
| 5 | 2.61 | 14.5 | 1.546 | 0.1016 | 28.1 |
| 6 | 2.82 | 14.5 | 1.519 | 0.1110 | 22.3 |
| 7 | 3.01 | 14.4 | 1.883 | 0.1485 | 34.2 |
| 8 | 3.09 | 14.4 | 1.709 | 0.1611 | 21.9 |
| 9 | 3.21 | 14.4 | 1.979 | 0.1977 | 25.8 |
| 10 | 3.26 | 14.4 | 2.070 | 0.2053 | 25.1 |
| 11 | 3.34 | 14.4 | 2.179 | 0.1962 | 27.3 |
| 12 | 3.39 | 14.3 | 2.108 | 0.1884 | 27.9 |
| 13 | 3.44 | 14.3 | 1.976 | 0.1950 | 26.0 |
| 14 | 3.52 | 14.3 | 1.723 | 0.1908 | 18.7 |
| 15 | 3.59 | 14.3 | 2.021 | 0.1892 | 31.0 |
| 16 | 3.65 | 14.3 | 1.957 | 0.2001 | 22.6 |
| 17 | 3.72 | 14.3 | 1.925 | 0.1938 | 24.1 |
| 18 | 3.79 | 14.3 | 1.948 | 0.2079 | 23.5 |
| 19 | 3.84 | 14.3 | 1.956 | 0.2096 | 19.0 |
| 20 | 3.89 | 14.2 | 2.148 | 0.1902 | 52.8 |
| 21 | 3.94 | 14.2 | 1.879 | 0.2077 | 19.5 |
| 22 | 4.00 | 14.2 | 1.986 | 0.2077 | 39.6 |
| 23 | 4.06 | 14.2 | 1.872 | 0.2136 | 25.8 |
| 24 | 4.11 | 14.2 | 1.661 | 0.2112 | 15.5 |
| 25 | 4.15 | 14.2 | 1.992 | 0.1927 | 29.1 |
| 26 | 4.21 | 14.2 | 1.812 | 0.2065 | 23.6 |
| 27 | 4.26 | 14.2 | 1.659 | 0.1976 | 15.9 |
| 28 | 4.32 | 14.1 | 1.639 | 0.2096 | 13.4 |
| 29 | 4.38 | 14.1 | 1.905 | 0.2118 | 18.4 |
| 30 | 4.43 | 14.1 | 1.995 | 0.1997 | 21.0 |
| 31 | 4.48 | 14.1 | 1.685 | 0.2065 | 15.0 |
| 32 | 4.53 | 14.1 | 1.451 | 0.2007 | 10.7 |
| 33 | 4.59 | 14.1 | 1.730 | 0.1952 | 16.0 |
| 34 | 4.63 | 14.1 | 1.545 | 0.2045 | 13.0 |
| 35 | 4.68 | 14.0 | 1.561 | 0.2002 | 13.9 |
| 36 | 4.74 | 14.0 | 1.486 | 0.2175 | 9.9 |
| 37 | 4.81 | 14.0 | 1.388 | 0.1921 | 10.7 |
| 38 | 4.85 | 14.0 | 1.303 | 0.2024 | 9.1 |
| 39 | 4.90 | 14.0 | 1.485 | 0.1988 | 11.5 |
| 40 | 4.95 | 14.0 | 1.466 | 0.2135 | 10.3 |
| 41 | 5.01 | 14.0 | 1.611 | 0.2112 | 10.9 |
| 42 | 5.05 | 13.9 | 1.631 | 0.2034 | 12.9 |
| 43 | 5.10 | 13.9 | 1.418 | 0.1850 | 10.8 |
| 44 | 5.17 | 13.9 | 1.444 | 0.2117 | 11.6 |
| 45 | 5.21 | 13.9 | 1.632 | 0.2132 | 14.4 |
| 46 | 5.26 | 13.9 | 1.485 | 0.2081 | 11.9 |
| 47 | 5.31 | 13.9 | 1.721 | 0.2050 | 14.3 |
| 48 | 5.35 | 13.8 | 1.799 | 0.2017 | 15.3 |
| 49 | 5.41 | 13.8 | 1.762 | 0.1949 | 14.8 |
| 50 | 5.46 | 13.8 | 1.696 | 0.2017 | 15.0 |
| 51 | 5.52 | 13.8 | 1.654 | 0.1972 | 13.4 |
| 52 | 5.57 | 13.8 | 1.765 | 0.1930 | 15.5 |
| 53 | 5.62 | 13.8 | 1.854 | 0.1991 | 17.2 |
| 54 | 5.67 | 13.7 | 1.826 | 0.1973 | 17.2 |
| 55 | 5.71 | 13.7 | 1.784 | 0.1949 | 14.7 |
| 56 | 5.76 | 13.7 | 2.063 | 0.1917 | 21.3 |
| 57 | 5.80 | 13.7 | 2.030 | 0.1881 | 23.1 |
| 58 | 5.83 | 13.7 | 1.847 | 0.1881 | 18.5 |
| 59 | 5.87 | 13.7 | 1.953 | 0.1812 | 21.5 |
| 60 | 5.91 | 13.7 | 1.904 | 0.1885 | 20.2 |
| 61 | 5.95 | 13.6 | 1.863 | 0.1902 | 17.6 |
| 62 | 5.99 | 13.6 | 1.592 | 0.1890 | 14.5 |
| 63 | 6.04 | 13.6 | 2.018 | 0.1878 | 23.8 |
| 64 | 6.08 | 13.6 | 1.903 | 0.1789 | 22.6 |
| 65 | 6.14 | 13.6 | 1.791 | 0.1885 | 19.6 |
| 66 | 6.20 | 13.6 | 1.706 | 0.1866 | 15.3 |
| 67 | 6.26 | 13.5 | 1.625 | 0.1854 | 13.0 |
| 68 | 6.32 | 13.5 | 1.781 | 0.1871 | 16.3 |
| 69 | 6.37 | 13.5 | 1.932 | 0.1914 | 17.5 |
| 70 | 6.43 | 13.5 | 1.691 | 0.1927 | 14.6 |
| 71 | 6.49 | 13.5 | 1.727 | 0.1970 | 13.7 |
| 72 | 6.55 | 13.4 | 1.694 | 0.2047 | 14.5 |
| 73 | 6.61 | 13.4 | 1.620 | 0.2054 | 11.9 |
| 74 | 6.65 | 13.4 | 1.865 | 0.2099 | 15.2 |
| 75 | 6.71 | 13.4 | 1.574 | 0.2089 | 12.1 |
| 76 | 6.76 | 13.4 | 1.717 | 0.2168 | 12.2 |
| 77 | 6.81 | 13.3 | 1.497 | 0.2147 | 11.8 |
| 78 | 6.86 | 13.3 | 1.627 | 0.2181 | 11.2 |
| 79 | 6.91 | 13.3 | 1.490 | 0.2173 | 9.5 |
| 80 | 6.96 | 13.3 | 1.607 | 0.2155 | 12.3 |
| 81 | 7.02 | 13.3 | 1.485 | 0.2168 | 8.7 |
| 82 | 7.06 | 13.2 | 1.498 | 0.2233 | 8.4 |
| 83 | 7.13 | 13.2 | 1.721 | 0.2206 | 12.0 |
| 84 | 7.17 | 13.2 | 1.578 | 0.2261 | 9.6 |
| 85 | 7.23 | 13.2 | 1.554 | 0.2372 | 9.4 |
| 86 | 7.28 | 13.2 | 1.469 | 0.2339 | 7.5 |
| 87 | 7.34 | 13.1 | 1.716 | 0.2346 | 11.2 |
| 88 | 7.39 | 13.1 | 1.511 | 0.2454 | 7.8 |
| 89 | 7.44 | 13.1 | 1.347 | 0.2398 | 6.6 |
| 90 | 7.48 | 13.1 | 1.516 | 0.2425 | 8.7 |
| 91 | 7.53 | 13.1 | 1.512 | 0.2522 | 7.8 |
| 92 | 7.58 | 13.0 | 1.212 | 0.2596 | 5.3 |
| 93 | 7.63 | 13.0 | 1.499 | 0.2546 | 8.3 |
| 94 | 7.66 | 13.0 | 1.337 | 0.2664 | 6.5 |
| 95 | 7.71 | 13.0 | 1.453 | 0.2731 | 6.8 |
| 96 | 7.77 | 13.0 | 1.452 | 0.2700 | 7.4 |
| 97 | 7.86 | 12.9 | 1.494 | 0.2849 | 7.7 |
| 98 | 7.91 | 12.9 | 1.451 | 0.2931 | 7.4 |
| 99 | 8.01 | 12.9 | 1.454 | 0.2965 | 6.6 |
| 100 | 8.06 | 12.8 | 1.408 | 0.3054 | 6.5 |
| 101 | 8.15 | 12.8 | 1.201 | 0.3239 | 4.3 |
| 102 | 8.18 | 12.8 | 1.393 | 0.3283 | 6.3 |
| 103 | 8.25 | 12.8 | 1.416 | 0.3378 | 6.1 |
| 104 | 8.29 | 12.7 | 1.683 | 0.3403 | 8.1 |
| 105 | 8.34 | 12.7 | 1.420 | 0.3471 | 6.0 |
| 106 | 8.38 | 12.7 | 1.294 | 0.3508 | 4.9 |
| 107 | 8.44 | 12.7 | 1.397 | 0.3909 | 5.0 |
| 108 | 8.48 | 12.7 | 1.394 | 0.3722 | 5.4 |
| 109 | 8.55 | 12.6 | 1.263 | 0.3911 | 4.2 |
| 110 | 8.61 | 12.6 | 1.259 | 0.3903 | 4.3 |
| 111 | 8.68 | 12.6 | 1.523 | 0.4026 | 5.8 |
| 112 | 8.73 | 12.5 | 1.339 | 0.4178 | 5.3 |
| 113 | 8.79 | 12.5 | 1.194 | 0.4330 | 4.5 |
| 114 | 8.83 | 12.5 | 1.242 | 0.4452 | 4.5 |
| 115 | 8.88 | 12.5 | 1.218 | 0.4602 | 4.3 |
| 116 | 8.90 | 12.5 | 1.152 | 0.4405 | 4.0 |
| 117 | 8.94 | 12.4 | 1.133 | 0.4357 | 3.8 |
| 118 | 8.96 | 12.4 | 0.957 | 0.4623 | 2.7 |
| 119 | 9.01 | 12.4 | 0.884 | 0.4717 | 1.7 |
| 120 | 9.03 | 12.4 | 0.856 | 0.4748 | 1.7 |
| 121 | 9.09 | 12.4 | 0.867 | 0.4736 | 1.3 |
| 122 | 9.11 | 12.4 | 0.814 | 0.4913 | 1.0 |
| 123 | 9.17 | 12.3 | 0.551 | 0.5291 | 0.5 |
| 124 | 9.19 | 12.3 | 0.652 | 0.5227 | 0.7 |
| 125 | 9.25 | 12.3 | 0.764 | 0.5185 | 1.1 |
| 126 | 9.27 | 12.3 | 0.663 | 0.5354 | 0.9 |
| 127 | 9.33 | 12.3 | 0.673 | 0.5230 | 1.0 |
| 128 | 9.35 | 12.3 | 0.688 | 0.5322 | 1.0 |
| 129 | 9.40 | 12.2 | 0.555 | 0.5795 | 0.5 |
| 130 | 9.44 | 12.2 | 0.570 | 0.5862 | 0.4 |
| 131 | 9.49 | 12.2 | 0.576 | 0.5776 | 0.5 |
| 132 | 9.51 | 12.2 | 0.498 | 0.5990 | 0.4 |
| 133 | 9.56 | 12.2 | 0.541 | 0.5660 | 0.5 |
| 134 | 9.58 | 12.2 | 0.541 | 0.5653 | 0.4 |
| 135 | 9.61 | 12.1 | 0.538 | 0.5715 | 0.4 |
| 136 | 9.62 | 12.1 | 0.548 | 0.5800 | 0.4 |
| 137 | 9.66 | 12.1 | 0.470 | 0.5869 | 0.3 |
| 138 | 9.68 | 12.1 | 0.462 | 0.5808 | 0.3 |

The heat capacity comes to 1.85 MJ/(m³ K), and the last column to 1.84 W/(m K). The mean mode moves at 1.50 km/s and has a width of 0.27 THz, against a mean spacing between branches of 9.93/138 = 0.072 THz. Weighted by the particle conductivity, the median speed is 2.61 km/s, the median lifetime 0.90 ps and the median mean free path 2.5 nm.

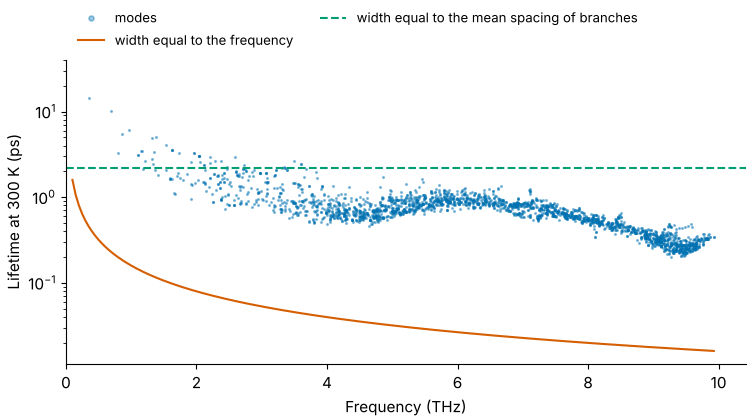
The lifetimes at 300 K of 2,500 modes of S5, picked at random from the mesh's distinct wave vectors. Modes below the dashed line overlap their neighbours, as do some above it where branches crowd. Below the solid line a mode would hardly oscillate, and none of those drawn lies there.

#### The conductivity

Conductivities are in W/(m K). x, y and z are the Cartesian axes in which the conventional cell's unit vectors are a = (−1.000, 0.000, 0.001), b = (0.000, 1.000, 0.000), c = (0.024, 0.000, −1.000).

| T (K) | xx | yy | zz | yz | xz | xy | Mean as particles | Mean between branches | Mean in total | Width ÷ frequency, capped at 100%, mean by heat capacity |
| --- | --- | --- | --- | --- | --- | --- | --- | --- | --- | --- |
| 50 | 14.451 | 15.045 | 3.732 | 0.052 | −0.273 | −0.010 | 10.790 | 0.286 | 11.076 | 0.3% |
| 100 | 8.391 | 7.760 | 1.780 | 0.014 | −0.074 | −0.004 | 5.015 | 0.962 | 5.977 | 1.1% |
| 150 | 6.419 | 5.897 | 1.789 | 0.008 | −0.043 | −0.002 | 3.453 | 1.248 | 4.702 | 1.9% |
| 200 | 5.268 | 4.894 | 1.860 | 0.006 | −0.030 | −0.001 | 2.669 | 1.339 | 4.007 | 2.6% |
| 300 | 3.917 | 3.721 | 1.886 | 0.004 | −0.019 | −0.001 | 1.841 | 1.333 | 3.174 | 4.0% |
| 400 | 3.148 | 3.038 | 1.824 | 0.003 | −0.014 | 0.000 | 1.405 | 1.265 | 2.670 | 5.4% |
| 500 | 2.653 | 2.589 | 1.735 | 0.003 | −0.011 | 0.000 | 1.135 | 1.191 | 2.326 | 6.8% |
| 600 | 2.308 | 2.270 | 1.641 | 0.002 | −0.009 | 0.000 | 0.952 | 1.121 | 2.073 | 8.1% |
| 750 | 1.948 | 1.934 | 1.509 | 0.002 | −0.007 | 0.000 | 0.766 | 1.031 | 1.797 | 10.2% |
| 900 | 1.699 | 1.699 | 1.395 | 0.001 | −0.005 | 0.000 | 0.641 | 0.957 | 1.598 | 12.2% |

At 300 K the principal values are 1.89, 3.72 and 3.92, and the terms between branches give 42% of the mean. From 300 to 600 K the mean goes as T to the power −0.61, where particles with a classical heat capacity would give −1. The value at 50 K hangs on few modes, and is the least sure.

With the heat capacity C, the mean conductivity gives the diffusivity κ/C, which sets how fast a change of temperature spreads, and the effusivity √(κC), which sets how much heat a surface takes up.

| T (K) | κ (W/(m K)) | C (MJ/(m³ K)) | Diffusivity (mm²/s) | Effusivity (W √s/(m² K)) |
| --- | --- | --- | --- | --- |
| 100 | 5.98 | 1.01 | 5.91 | 2460 |
| 300 | 3.17 | 1.85 | 1.72 | 2420 |
| 600 | 2.07 | 1.98 | 1.05 | 2030 |

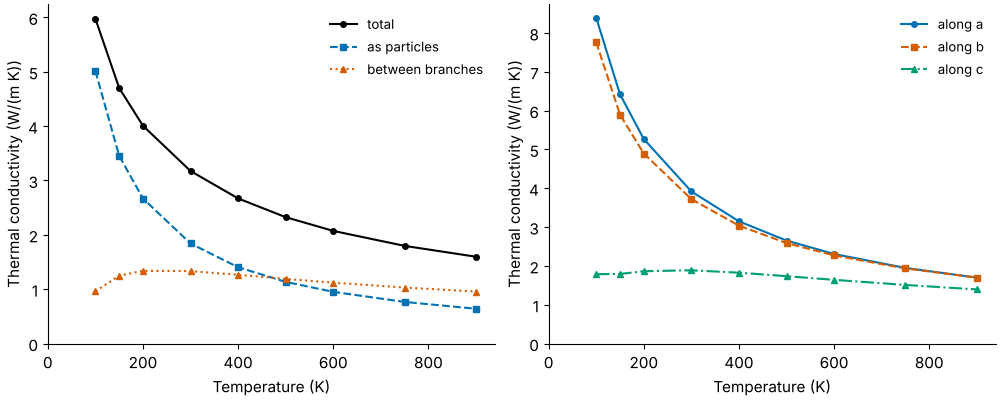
The lattice's thermal conductivity of S5, from the first run (on a mesh, with Lorentzian lines), as the mean over directions with its two parts (left), and in total along the conventional cell's axes (right).

#### Which phonons carry it

| Frequency (THz) | Particle conductivity at 300 K (mW/(m K)) |
| --- | --- |
| 0.00 to 0.50 | 46.7 |
| 0.50 to 0.99 | 53.0 |
| 0.99 to 1.49 | 64.2 |
| 1.49 to 1.99 | 76.1 |
| 1.99 to 2.48 | 110.4 |
| 2.48 to 2.98 | 163.4 |
| 2.98 to 3.47 | 129.0 |
| 3.47 to 3.97 | 111.5 |
| 3.97 to 4.47 | 127.0 |
| 4.47 to 4.96 | 105.5 |
| 4.96 to 5.46 | 162.6 |
| 5.46 to 5.96 | 164.3 |
| 5.96 to 6.45 | 120.6 |
| 6.45 to 6.95 | 130.1 |
| 6.95 to 7.45 | 101.8 |
| 7.45 to 7.94 | 56.5 |
| 7.94 to 8.44 | 57.1 |
| 8.44 to 8.93 | 41.2 |
| 8.93 to 9.43 | 16.3 |
| 9.43 to 9.93 | 3.9 |

| Mean free path up to (nm) | Share of the particle conductivity |
| --- | --- |
| 0.24 | 0.4% |
| 0.48 | 1.5% |
| 0.96 | 6.9% |
| 1.9 | 34.7% |
| 3.9 | 72.7% |
| 7.7 | 86.8% |
| 15 | 93.1% |
| 31 | 97.2% |
| 62 | 97.6% |
| 124 | 97.9% |

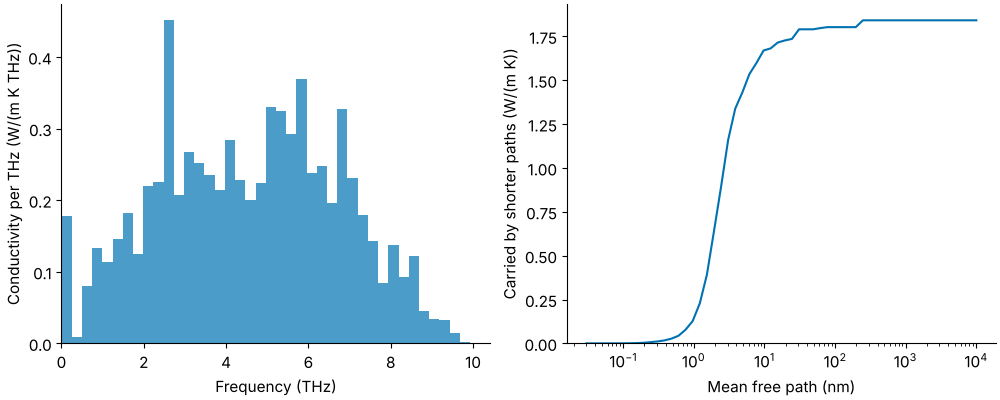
Which phonons of S5 carry the particle part of the conductivity at 300 K, by frequency (left) and accumulated over mean free path (right). Half of it comes from under 4.7 THz, and half from paths shorter than 2.5 nm.

Walls a distance L apart add a rate of about v/L to each mode. This is the mean conductivity with them, taking the terms between branches as unchanged, beside that of an isotopically pure crystal.

| T (K) | Large crystal | L = 10 nm | L = 30 nm | L = 100 nm | L = 1,000 nm | No isotopes |
| --- | --- | --- | --- | --- | --- | --- |
| 100 | 5.98 | 3.08 | 4.16 | 5.06 | 5.79 | 6.45 |
| 300 | 3.17 | 2.70 | 2.95 | 3.08 | 3.16 | 3.25 |
| 600 | 2.07 | 1.92 | 2.00 | 2.04 | 2.07 | 2.09 |

#### Convergence

At 300 K, as means over directions in W/(m K):

| Run | Wave vectors | Range of the constants (Å) | As particles | Between branches | Total |
| --- | --- | --- | --- | --- | --- |
| Main | 162 | 5.74 | 1.841 | 1.333 | 3.174 |
| Coarser mesh | 45 | 5.74 | 1.958 | 1.178 | 3.137 |
| Coarser mesh and shorter range | 45 | 4.75 | 1.832 | 1.162 | 2.994 |

The runs' differences give an error bar on the mean at 300 K. Where the finer mesh gives more, what a mesh misses is taken to go as its spacing.

| Source | Arithmetic | Change (W/(m K)) |
| --- | --- | --- |
| Mesh, carried on to an endless one | (3.174 − 3.137)/(∛(162/45) − 1) | 0.069 |
| Range of the constants | 2.994 − 3.137 | −0.143 |

The root of the sum of their squares is 0.159 W/(m K).

A finite mesh misses the longest sound waves, and relaxation times treat collisions that keep the crystal momentum as if they resisted the flow. Both tend to make the value too low, and leaving out four-phonon scattering and defects makes it too high.

### The polymorph's values

At 300 K the mean is 3.17 ± 0.16 W/(m K). That bar is the mean's alone, and covers the mesh and the range of the third-order constants, but those constants weren't tested against DFT for S5. It doesn't cover the harmonic supercell's size, four-phonon scattering, the shift of frequencies with temperature or defects, which may matter more.

At 300 K S5 conducts 3.92, 3.72 and 1.89 W/(m K) along its conventional axes a, b and c. Half of its particle part comes from mean free paths under 2.5 nm, and grains of 30 nm would bring the mean down to 2.95 W/(m K).

The formula for the coherence counts beating within one layer, chain or molecular unit as flow, even where no force joins that unit to the next. So it can overstate the conductivity across weak bonds, and with it the mean, which the bar doesn't cover. This is the lattice's part alone. If it is a metal, as in the DFT that relaxed it, the electrons carry heat too and scatter the phonons, and both are left out. For Li in S5 44% of the rms force isn't harmonic at 600 K, so that element's motion is rough from there. The values are for a perfect crystal, and assume that the phase survives at each temperature.

The mesh misses the longest sound waves, which its part of the bar doesn't cover. In other structures that left the conductivity too low as a rule, most of all when cold.

Further known sources of error: the mesh of k-points or wave vectors.

## Inelastic neutron scattering of polymorph S5

The phonons here are calculated in the learned interatomic potential that was used for the structure search.

A neutron that creates a phonon loses that phonon's energy, so the scattering at each momentum transfer Q maps the spectrum. For one mode of angular frequency ω and eigenvector e, the strength is |Σ b·exp(−Q·U·Q/2)·(Q·e)/√m|²·(n + 1)·ħ/(2ω). Σ runs over the primitive cell's N atoms, b is the natural element's coherent scattering length in pymatgen's table, U the atom's mean square displacement, m its mass and n the mode's occupation. The dynamical matrix is taken at Q with the atoms' positions in its phases, so e already holds the phase factor through which the atoms interfere. S(Q, E) is the sum of the strengths in an energy bin, averaged over the directions of Q, and divided by N and by the bin's width. Modes under 0.1 THz are left out.

### Polymorph S5

The phonons are the learned potential's, from a supercell of 3496 atoms. In each of 40 shells of Q, 0.25 1/Å thick, 100 vectors were drawn at random. The table gives S(Q, E) in thousandths of fm² per meV and atom, averaged over ranges of Q in 1/Å. Empty rows are skipped. Below the optical modes the scattering comes from few of the vectors, and is the least sure. Warming fills the low modes, but its thermal factor also weakens every one-phonon line, so the warm spectrum can lie under the cold one at high energies.

| Energy (meV) | 20 K, Q 0 to 2 | 20 K, Q 2 to 4 | 20 K, Q 4 to 6 | 20 K, Q 6 to 8 | 20 K, Q 8 to 10 | 300 K, Q 2 to 10 |
| --- | --- | --- | --- | --- | --- | --- |
| 0.0 to 1.1 | 0.2 | 0.5 | 0.7 | 3.4 | 29.9 | 35.7 |
| 1.1 to 2.1 | 0.3 | 5.2 | 9.4 | 6.6 | 26.6 | 66.6 |
| 2.1 to 3.2 | 0.3 | 3.0 | 5.1 | 9.4 | 24.2 | 43.7 |
| 3.2 to 4.3 | 0.3 | 2.4 | 10.9 | 9.8 | 23.8 | 38.1 |
| 4.3 to 5.3 | 0.3 | 4.2 | 8.9 | 14.1 | 19.9 | 33.2 |
| 5.3 to 6.4 | 0.3 | 6.2 | 11.3 | 21.7 | 25.1 | 39.1 |
| 6.4 to 7.5 | 0.4 | 5.4 | 12.3 | 23.0 | 36.7 | 40.7 |
| 7.5 to 8.5 | 0.7 | 6.8 | 20.2 | 33.1 | 41.5 | 47.3 |
| 8.5 to 9.6 | 1.2 | 10.3 | 26.5 | 47.3 | 65.3 | 66.3 |
| 9.6 to 10.7 | 1.0 | 11.4 | 24.4 | 52.7 | 65.0 | 61.5 |
| 10.7 to 11.7 | 1.1 | 12.5 | 30.6 | 56.0 | 74.0 | 64.0 |
| 11.7 to 12.8 | 0.8 | 9.8 | 25.8 | 45.2 | 55.1 | 42.5 |
| 12.8 to 13.9 | 0.7 | 11.1 | 25.8 | 46.3 | 50.7 | 39.3 |
| 13.9 to 14.9 | 0.7 | 10.1 | 22.8 | 42.5 | 49.8 | 33.1 |
| 14.9 to 16.0 | 0.8 | 11.7 | 28.4 | 46.8 | 58.1 | 35.3 |
| 16.0 to 17.1 | 0.8 | 13.0 | 31.9 | 47.8 | 67.7 | 36.4 |
| 17.1 to 18.1 | 0.7 | 16.1 | 34.7 | 57.3 | 71.0 | 36.5 |
| 18.1 to 19.2 | 0.8 | 18.2 | 38.2 | 52.8 | 75.3 | 36.1 |
| 19.2 to 20.3 | 0.8 | 17.5 | 41.3 | 58.0 | 74.1 | 36.6 |
| 20.3 to 21.4 | 0.9 | 15.7 | 42.0 | 55.2 | 74.1 | 36.1 |
| 21.4 to 22.4 | 0.9 | 13.8 | 32.7 | 47.2 | 59.0 | 27.3 |
| 22.4 to 23.5 | 0.9 | 13.1 | 28.9 | 45.1 | 48.6 | 24.4 |
| 23.5 to 24.6 | 0.9 | 12.3 | 23.3 | 42.9 | 45.9 | 21.3 |
| 24.6 to 25.6 | 0.8 | 10.8 | 23.7 | 38.2 | 42.3 | 19.0 |
| 25.6 to 26.7 | 1.0 | 11.1 | 24.2 | 36.6 | 41.5 | 18.7 |
| 26.7 to 27.8 | 1.3 | 10.8 | 27.8 | 37.9 | 42.9 | 18.5 |
| 27.8 to 28.8 | 1.5 | 9.1 | 21.8 | 29.2 | 33.0 | 12.4 |
| 28.8 to 29.9 | 1.6 | 9.0 | 22.7 | 35.8 | 29.6 | 12.4 |
| 29.9 to 31.0 | 1.7 | 7.7 | 21.4 | 31.9 | 33.2 | 11.4 |
| 31.0 to 32.0 | 2.1 | 8.8 | 20.0 | 26.9 | 34.7 | 10.7 |
| 32.0 to 33.1 | 2.1 | 8.7 | 21.8 | 24.4 | 31.6 | 10.6 |
| 33.1 to 34.2 | 1.8 | 8.0 | 21.3 | 26.6 | 25.9 | 10.1 |
| 34.2 to 35.2 | 1.9 | 7.9 | 14.5 | 26.7 | 27.4 | 8.9 |
| 35.2 to 36.3 | 2.6 | 7.7 | 16.0 | 25.1 | 26.7 | 8.7 |
| 36.3 to 37.4 | 2.3 | 9.7 | 21.9 | 28.8 | 39.0 | 11.2 |
| 37.4 to 38.4 | 4.0 | 13.2 | 30.8 | 38.3 | 45.3 | 14.6 |
| 38.4 to 39.5 | 3.7 | 12.1 | 23.2 | 38.2 | 45.1 | 12.5 |
| 39.5 to 40.6 | 2.6 | 10.2 | 19.0 | 27.8 | 29.8 | 9.5 |
| 40.6 to 41.6 | 0.4 | 1.5 | 1.1 | 3.3 | 3.3 | 1.0 |

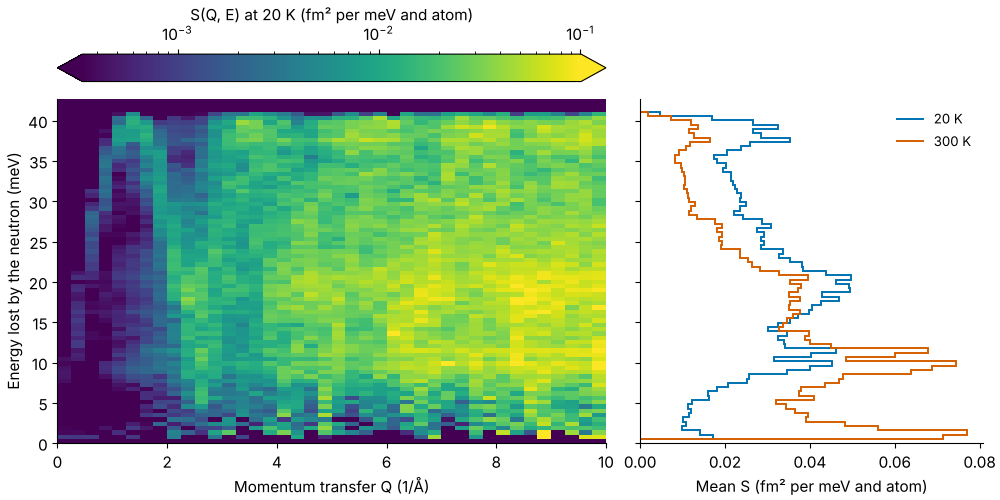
The coherent one-phonon scattering by a powder of S5 at 20 K (left, on a logarithmic scale), and its mean over Q from 2 to 10 1/Å at two temperatures (right). The speckle comes from sampling 100 vectors in each shell of Q.

These are the peaks of the mean spectrum at 20 K. A peak is a bin, 0.53 meV wide, that stands over three combined standard errors above the dip between it and any higher one. The search starts after the first bin that lies wholly above 0.1 THz, and at most the ten highest are listed.

| Energy (meV) | THz | S (fm² per meV and atom) | Standard error of S over ten batches of directions |
| --- | --- | --- | --- |
| 9.9 | 2.39 | 0.0452 | ±0.0015 |
| 11.5 | 2.77 | 0.0463 | ±0.0019 |
| 20.6 | 4.97 | 0.0498 | ±0.0010 |
| 37.6 | 9.10 | 0.0354 | ±0.0014 |
| 39.2 | 9.49 | 0.0326 | ±0.0010 |

### Limits

As a test, six supercells were drawn from the harmonic phonons' own distribution of displacements, with zero-point motion. This is the rms force that the harmonic constants miss in them, as a share of the whole, at the first of 100, 300 and 600 K where it passes 40%. The test's supercell is smaller than the phonons', and has harmonic constants of its own. A large share need not shift an element's mean frequency much.

| T (K) | All atoms of S5 | Li | Ti | Zr |
| --- | --- | --- | --- | --- |
| 600 | 40% | 44% | 29% | 29% |

The bars cover the sampling alone. Incoherent scattering, absorption, scattering by several phonons and the modes' widths are left out, as is which Q and E an instrument can reach. For Li in S5 44% of the rms force isn't harmonic at 600 K, so that element's motion is rough from there.

## Powder patterns and thermal motion of polymorph S5

DFT here is VASP in r²SCAN+rVV10.

The phonons here are calculated in the learned interatomic potential that was used for the structure search.

A powder pattern is how a laboratory would recognise the phase. The lines' places follow from the cell by Bragg's law, λ = 2d sin θ, and their strengths from the structure factor F = Σ f·exp(−2π² g·U·g)·exp(2πi g·r), summed over the atoms. Here g is the reciprocal vector of length 1/d, r an atom's place, U its tensor of mean square displacements, and f its scattering strength. For X-rays f starts at the atomic number and falls with sin θ/λ, and for neutrons it's a fixed length, which doesn't grow with the atomic number. Both come from standard tables for neutral, natural atoms. The wavelength is set to λ = 1.5406 Å (copper Kα₁) throughout.

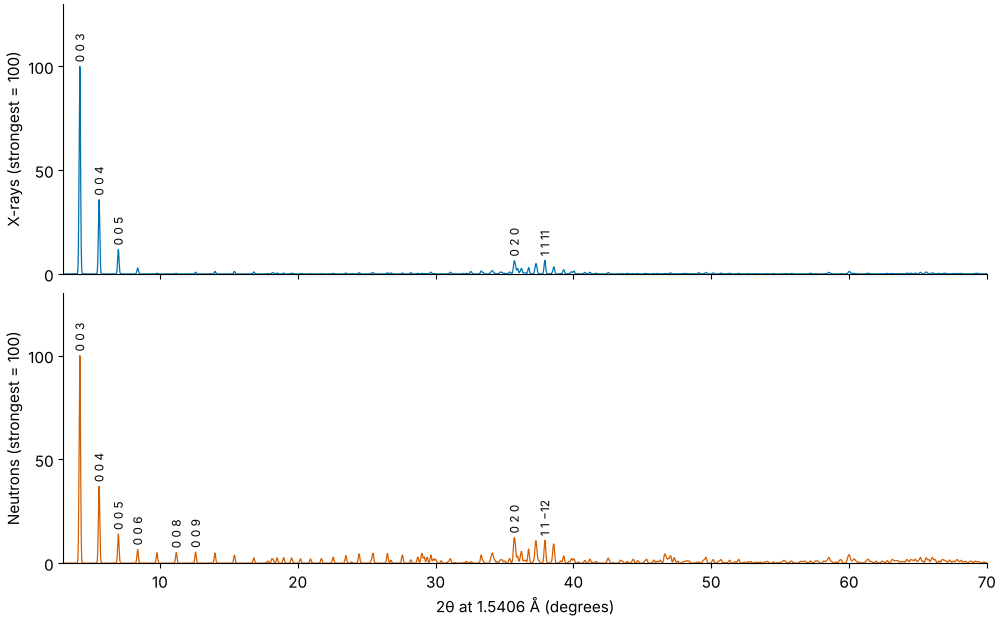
The calculated powder pattern of S5, for X-rays (top) and neutrons (bottom). Lines are given a full width of 0.12°, and some strong peaks are labelled, in the conventional cell of S5, by the reflection that adds the most at their top.

### Polymorph S5

DFT's static cell, in P1, has a = 3.060, b = 5.012 and c = 62.538 Å, with α = 90.1°, β = 91.3° and γ = 90.0°. The thermal strain comes from the learned potential's phonons in twelve strained cells. To first order it is the elastic compliance times Σ E·γ/V, where E is a mode's energy with its zero-point part, γ its Grüneisen tensor and V the volume. At 300 K that gives 0.69%, 0.32% and 1.13% along a, b and c. The cell then has a = 3.081, b = 5.028 and c = 63.246 Å, with α = 90.1°, β = 91.3° and γ = 90.0°, which is 2.2% larger in volume. The fractional coordinates are left as DFT's.

#### Thermal motion

An atom of mass m has U = Σ E·e·e*/(m·ω²), averaged over the mesh's wave vectors and summed over the branches, where E is a mode's energy with its zero-point part and e the atom's part of its eigenvector. These come from the learned potential's harmonic phonons, on a mesh of 22×14×2. A finite mesh misses a little of the longest waves' motion. At 300 K the distinct sites have the following, in Å², with B = 8π²U for the mean.

| Element and Wyckoff letter | x | y | z | Least U | Middle | Greatest | Mean U | B |
| --- | --- | --- | --- | --- | --- | --- | --- | --- |
| Li a | 0.9652 | 0.9620 | 0.5804 | 0.0353 | 0.0403 | 0.0406 | 0.0387 | 3.06 |
| Li a | 0.0062 | 0.9625 | 0.6664 | 0.0352 | 0.0402 | 0.0405 | 0.0386 | 3.05 |
| Li a | 0.4046 | 0.4512 | 0.4224 | 0.0353 | 0.0402 | 0.0406 | 0.0387 | 3.06 |
| Li a | 0.1290 | 0.9338 | 0.9259 | 0.0264 | 0.0313 | 0.0331 | 0.0302 | 2.39 |
| Li a | 0.7360 | 0.9490 | 0.1460 | 0.0343 | 0.0386 | 0.0387 | 0.0372 | 2.94 |
| Li a | 0.4862 | 0.9589 | 0.6234 | 0.0353 | 0.0402 | 0.0406 | 0.0387 | 3.06 |
| Li a | 0.8916 | 0.9481 | 0.4071 | 0.0352 | 0.0402 | 0.0405 | 0.0387 | 3.05 |
| Li a | 0.5493 | 0.4707 | 0.7679 | 0.0350 | 0.0399 | 0.0403 | 0.0384 | 3.03 |
| Li a | 0.2877 | 0.4548 | 0.2486 | 0.0351 | 0.0396 | 0.0397 | 0.0381 | 3.01 |
| Li a | 0.7240 | 0.4442 | 0.1181 | 0.0256 | 0.0309 | 0.0323 | 0.0296 | 2.34 |
| Li a | 0.9370 | 0.9643 | 0.4939 | 0.0353 | 0.0404 | 0.0406 | 0.0388 | 3.06 |
| Li a | 0.4498 | 0.4671 | 0.5090 | 0.0353 | 0.0403 | 0.0407 | 0.0388 | 3.06 |
| Li a | 0.5091 | 0.4645 | 0.6810 | 0.0352 | 0.0402 | 0.0405 | 0.0386 | 3.05 |
| Li a | 0.0279 | 0.4696 | 0.7243 | 0.0351 | 0.0402 | 0.0404 | 0.0386 | 3.05 |
| Li a | 0.3798 | 0.9471 | 0.3636 | 0.0352 | 0.0403 | 0.0404 | 0.0386 | 3.05 |
| Li a | 0.8326 | 0.9511 | 0.3205 | 0.0352 | 0.0402 | 0.0403 | 0.0385 | 3.04 |
| Li a | 0.0955 | 0.9571 | 0.8395 | 0.0350 | 0.0389 | 0.0393 | 0.0378 | 2.98 |
| Li a | 0.1118 | 0.4402 | 0.8987 | 0.0346 | 0.0387 | 0.0391 | 0.0375 | 2.96 |
| Li a | 0.2417 | 0.4508 | 0.1617 | 0.0344 | 0.0364 | 0.0377 | 0.0362 | 2.86 |
| Li a | 0.7792 | 0.9556 | 0.2328 | 0.0348 | 0.0396 | 0.0402 | 0.0382 | 3.02 |
| Li a | 0.9644 | 0.4658 | 0.5520 | 0.0353 | 0.0403 | 0.0407 | 0.0388 | 3.06 |
| Li a | 0.9918 | 0.4598 | 0.6378 | 0.0353 | 0.0402 | 0.0406 | 0.0387 | 3.05 |
| Li a | 0.4108 | 0.9561 | 0.4506 | 0.0352 | 0.0403 | 0.0406 | 0.0387 | 3.06 |
| Li a | 0.6355 | 0.4348 | 0.9427 | 0.0228 | 0.0229 | 0.0406 | 0.0288 | 2.27 |
| Li a | 0.5941 | 0.4512 | 0.8556 | 0.0351 | 0.0396 | 0.0400 | 0.0382 | 3.02 |
| Li a | 0.4822 | 0.4606 | 0.5948 | 0.0353 | 0.0403 | 0.0406 | 0.0388 | 3.06 |
| Li a | 0.8821 | 0.4469 | 0.3790 | 0.0353 | 0.0402 | 0.0405 | 0.0387 | 3.05 |
| Li a | 0.5577 | 0.9671 | 0.7961 | 0.0352 | 0.0397 | 0.0400 | 0.0383 | 3.02 |
| Li a | 0.2979 | 0.9520 | 0.2768 | 0.0350 | 0.0399 | 0.0402 | 0.0384 | 3.03 |
| Li a | 0.2174 | 0.9427 | 0.1016 | 0.0231 | 0.0232 | 0.0388 | 0.0284 | 2.24 |
| Li a | 0.9262 | 0.4622 | 0.4659 | 0.0353 | 0.0402 | 0.0406 | 0.0387 | 3.06 |
| Li a | 0.4485 | 0.9669 | 0.5374 | 0.0353 | 0.0403 | 0.0406 | 0.0387 | 3.06 |
| Li a | 0.5284 | 0.9675 | 0.7095 | 0.0353 | 0.0401 | 0.0405 | 0.0386 | 3.05 |
| Li a | 0.0503 | 0.9716 | 0.7528 | 0.0352 | 0.0400 | 0.0403 | 0.0385 | 3.04 |
| Li a | 0.3360 | 0.4512 | 0.3358 | 0.0353 | 0.0401 | 0.0404 | 0.0386 | 3.05 |
| Li a | 0.8060 | 0.4519 | 0.2924 | 0.0353 | 0.0398 | 0.0402 | 0.0384 | 3.04 |
| Li a | 0.0636 | 0.4632 | 0.8118 | 0.0348 | 0.0396 | 0.0404 | 0.0383 | 3.02 |
| Li a | 0.6112 | 0.9440 | 0.8828 | 0.0348 | 0.0373 | 0.0377 | 0.0366 | 2.89 |
| Li a | 0.2641 | 0.9551 | 0.1891 | 0.0349 | 0.0395 | 0.0397 | 0.0380 | 3.00 |
| Li a | 0.7671 | 0.4562 | 0.2052 | 0.0349 | 0.0387 | 0.0392 | 0.0376 | 2.97 |
| Ti a | 0.6954 | 0.9411 | 0.0586 | 0.0087 | 0.0105 | 0.0138 | 0.0110 | 0.87 |
| Ti a | 0.6820 | 0.4403 | 0.0316 | 0.0083 | 0.0099 | 0.0147 | 0.0110 | 0.87 |
| Zr a | 0.1760 | 0.9396 | 0.0187 | 0.0078 | 0.0083 | 0.0141 | 0.0101 | 0.80 |
| Zr a | 0.1593 | 0.4378 | 0.9877 | 0.0079 | 0.0086 | 0.0152 | 0.0105 | 0.83 |
| Zr a | 0.2013 | 0.4413 | 0.0712 | 0.0082 | 0.0127 | 0.0136 | 0.0115 | 0.91 |
| Zr a | 0.6526 | 0.9367 | 0.9728 | 0.0092 | 0.0103 | 0.0145 | 0.0113 | 0.89 |

| T (K) | Mean U of Li | Mean U of Ti | Mean U of Zr |
| --- | --- | --- | --- |
| 0 | 0.0125 | 0.0024 | 0.0018 |
| 100 | 0.0168 | 0.0043 | 0.0040 |
| 200 | 0.0265 | 0.0075 | 0.0074 |
| 300 | 0.0374 | 0.0110 | 0.0109 |
| 400 | 0.0488 | 0.0145 | 0.0144 |
| 600 | 0.0720 | 0.0216 | 0.0215 |
| 900 | 0.1072 | 0.0322 | 0.0322 |

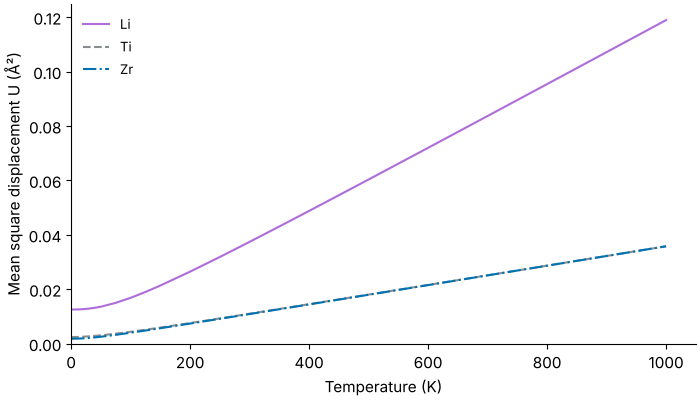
The harmonic mean square displacement along one direction in S5, averaged over directions and over each element's atoms. What remains at 0 K is zero-point motion.

#### The strongest X-ray line, worked through

For 0 0 3, d = 21.0762 Å, so 2θ = 4.19° and sin θ/λ = 0.0237 per Å. Each element's sum is over its atoms in the calculated cell of 46, and holds their phases and thermal factors.

| Element | f (electrons) | Sum, real part | Imaginary part |
| --- | --- | --- | --- |
| Li | 2.93 | −4.259 | −1.939 |
| Ti | 21.80 | 1.276 | 1.453 |
| Zr | 39.71 | 3.009 | 0.599 |

Adding f times each sum gives |F| = 143.7 electrons. The line's strength is |F|² times the number of equivalent reflections, 2, times the Lorentz and polarisation factor (1 + cos²2θ)/(sin²θ·cos θ) = 1494.3. Neutrons have the same form without the factor 1 + cos²2θ.

#### Lines

From 2θ = 3.1° to 70°, 103 distinct reflections reach 1% of the strongest for X-rays or for neutrons. Reflections that overlap are listed apart.

| h k l | d (Å) | 2θ (°) | Equivalents | X-ray F (electrons) | X-ray strength (strongest = 100) | Neutron F (fm) | Neutron strength (strongest = 100) |
| --- | --- | --- | --- | --- | --- | --- | --- |
| 0 0 3 | 21.0762 | 4.19 | 2 | 143.7 | 100.0 | 25.4 | 100.0 |
| 0 0 4 | 15.8072 | 5.59 | 2 | 114.7 | 35.8 | 20.6 | 37.1 |
| 0 0 5 | 12.6457 | 6.98 | 2 | 82.3 | 11.8 | 15.8 | 14.0 |
| 0 0 6 | 10.5381 | 8.38 | 2 | 49.2 | 2.9 | 13.0 | 6.6 |
| 0 0 7 | 9.0327 | 9.78 | 2 | 20.5 | 0.4 | 13.3 | 5.1 |
| 0 0 8 | 7.9036 | 11.19 | 2 | 20.4 | 0.3 | 15.4 | 5.2 |
| 0 0 9 | 7.0254 | 12.59 | 2 | 39.4 | 0.8 | 17.6 | 5.3 |
| 0 0 10 | 6.3229 | 14.00 | 2 | 53.4 | 1.2 | 18.7 | 4.9 |
| 0 0 11 | 5.7481 | 15.40 | 2 | 59.5 | 1.2 | 18.3 | 3.9 |
| 0 0 12 | 5.2691 | 16.81 | 2 | 57.5 | 1.0 | 16.2 | 2.6 |
| 0 0 13 | 4.8637 | 18.23 | 2 | 47.9 | 0.6 | 12.6 | 1.3 |
| 0 1 −4 | 4.7934 | 18.49 | 2 | 31.5 | 0.2 | 12.5 | 1.3 |
| 0 1 4 | 4.7891 | 18.51 | 2 | 31.5 | 0.2 | 12.6 | 1.3 |
| 0 1 −5 | 4.6746 | 18.97 | 2 | 31.6 | 0.2 | 13.3 | 1.4 |
| 0 1 5 | 4.6695 | 18.99 | 2 | 31.2 | 0.2 | 13.3 | 1.4 |
| 0 1 −6 | 4.5405 | 19.53 | 2 | 28.2 | 0.2 | 13.2 | 1.3 |
| 0 1 6 | 4.5350 | 19.56 | 2 | 27.5 | 0.2 | 13.1 | 1.3 |
| 0 1 −7 | 4.3960 | 20.18 | 2 | 22.8 | 0.1 | 12.8 | 1.1 |
| 0 1 7 | 4.3902 | 20.21 | 2 | 22.2 | 0.1 | 12.6 | 1.1 |
| 0 1 −8 | 4.2452 | 20.91 | 2 | 19.4 | 0.1 | 12.8 | 1.0 |
| 0 1 8 | 4.2392 | 20.94 | 2 | 19.2 | 0.1 | 12.8 | 1.0 |
| 0 1 −9 | 4.0917 | 21.70 | 2 | 22.9 | 0.1 | 13.9 | 1.1 |
| 0 1 9 | 4.0856 | 21.74 | 2 | 23.5 | 0.1 | 14.1 | 1.2 |
| 0 1 −10 | 3.9383 | 22.56 | 2 | 31.6 | 0.2 | 16.4 | 1.5 |
| 0 1 10 | 3.9323 | 22.59 | 2 | 32.6 | 0.2 | 16.7 | 1.5 |
| 0 1 −11 | 3.7873 | 23.47 | 2 | 41.3 | 0.3 | 19.4 | 1.9 |
| 0 1 11 | 3.7814 | 23.51 | 2 | 42.3 | 0.3 | 19.8 | 2.0 |
| 0 1 −12 | 3.6403 | 24.43 | 2 | 49.2 | 0.3 | 22.2 | 2.3 |
| 0 1 12 | 3.6346 | 24.47 | 2 | 50.0 | 0.3 | 22.6 | 2.4 |
| 0 0 18 | 3.5127 | 25.33 | 2 | 52.8 | 0.4 | 15.5 | 1.1 |
| 0 1 −13 | 3.4985 | 25.44 | 2 | 53.6 | 0.4 | 24.2 | 2.5 |
| 0 1 13 | 3.4930 | 25.48 | 2 | 54.1 | 0.4 | 24.4 | 2.6 |
| 0 1 −14 | 3.3625 | 26.49 | 2 | 53.6 | 0.3 | 25.0 | 2.5 |
| 0 1 14 | 3.3572 | 26.53 | 2 | 53.9 | 0.3 | 25.0 | 2.5 |
| 0 0 19 | 3.3278 | 26.77 | 2 | 70.3 | 0.6 | 18.9 | 1.4 |
| 0 1 −15 | 3.2327 | 27.57 | 2 | 49.8 | 0.3 | 24.0 | 2.2 |
| 0 1 15 | 3.2277 | 27.61 | 2 | 49.6 | 0.3 | 24.0 | 2.2 |
| 0 0 20 | 3.1614 | 28.20 | 2 | 82.9 | 0.7 | 21.1 | 1.6 |
| 0 1 −16 | 3.1093 | 28.69 | 2 | 43.3 | 0.2 | 21.7 | 1.6 |
| 0 1 16 | 3.1046 | 28.73 | 2 | 43.0 | 0.2 | 21.6 | 1.6 |
| 1 0 0 | 3.0798 | 28.97 | 2 | 31.5 | 0.1 | 20.9 | 1.5 |
| 1 0 −1 | 3.0796 | 28.97 | 2 | 31.6 | 0.1 | 20.8 | 1.5 |
| 1 0 1 | 3.0727 | 29.04 | 2 | 32.4 | 0.1 | 20.9 | 1.5 |
| 1 0 −2 | 3.0722 | 29.04 | 2 | 32.5 | 0.1 | 21.0 | 1.5 |
| 1 0 2 | 3.0585 | 29.18 | 2 | 33.0 | 0.1 | 21.1 | 1.5 |
| 1 0 −3 | 3.0576 | 29.18 | 2 | 33.4 | 0.1 | 20.9 | 1.5 |
| 1 0 3 | 3.0374 | 29.38 | 2 | 32.5 | 0.1 | 20.6 | 1.4 |
| 1 0 −4 | 3.0362 | 29.39 | 2 | 32.8 | 0.1 | 20.5 | 1.4 |
| 0 0 21 | 3.0109 | 29.65 | 2 | 89.3 | 0.7 | 22.4 | 1.6 |
| 1 0 4 | 3.0099 | 29.66 | 2 | 30.1 | 0.1 | 19.2 | 1.2 |
| 1 0 −5 | 3.0084 | 29.67 | 2 | 30.0 | 0.1 | 19.3 | 1.2 |
| 0 1 −17 | 2.9923 | 29.83 | 2 | 37.2 | 0.1 | 19.0 | 1.2 |
| 0 1 17 | 2.9879 | 29.88 | 2 | 37.7 | 0.1 | 18.2 | 1.1 |
| 0 0 22 | 2.8740 | 31.09 | 2 | 92.0 | 0.7 | 20.0 | 1.2 |
| 0 0 23 | 2.7491 | 32.54 | 2 | 118.5 | 1.0 | 15.2 | 0.6 |
| 1 0 11 | 2.6889 | 33.29 | 2 | 102.9 | 0.7 | 27.8 | 2.0 |
| 1 0 −12 | 2.6862 | 33.33 | 2 | 103.9 | 0.8 | 28.3 | 2.1 |
| 0 0 24 | 2.6345 | 34.00 | 2 | 73.5 | 0.4 | 20.5 | 1.1 |
| 0 2 0 | 2.5139 | 35.69 | 2 | 214.4 | 2.8 | 47.4 | 5.2 |
| 0 2 −1 | 2.5121 | 35.71 | 2 | 139.2 | 1.2 | 33.0 | 2.5 |
| 0 2 1 | 2.5117 | 35.72 | 2 | 142.0 | 1.2 | 27.3 | 1.7 |
| 1 −1 7 | 2.5097 | 35.75 | 2 | 84.3 | 0.4 | 20.9 | 1.0 |
| 1 1 7 | 2.5074 | 35.78 | 2 | 86.2 | 0.4 | 21.2 | 1.0 |
| 0 2 −2 | 2.5063 | 35.80 | 2 | 132.7 | 1.1 | 25.9 | 1.5 |
| 0 2 2 | 2.5057 | 35.81 | 2 | 125.8 | 0.9 | 29.2 | 2.0 |
| 0 2 −3 | 2.4967 | 35.94 | 2 | 114.9 | 0.8 | 23.3 | 1.2 |
| 0 2 3 | 2.4957 | 35.96 | 2 | 108.5 | 0.7 | 24.4 | 1.4 |
| 1 −1 8 | 2.4788 | 36.21 | 2 | 104.1 | 0.6 | 24.3 | 1.3 |
| 1 1 8 | 2.4765 | 36.24 | 2 | 106.9 | 0.7 | 23.5 | 1.2 |
| 1 1 −9 | 2.4762 | 36.25 | 2 | 102.6 | 0.6 | 25.7 | 1.5 |
| −1 1 9 | 2.4760 | 36.25 | 2 | 105.1 | 0.6 | 25.2 | 1.4 |
| 1 −1 9 | 2.4454 | 36.72 | 2 | 116.2 | 0.8 | 29.0 | 1.8 |
| 1 1 9 | 2.4430 | 36.76 | 2 | 118.2 | 0.8 | 28.1 | 1.7 |
| 1 1 −10 | 2.4427 | 36.76 | 2 | 117.7 | 0.8 | 27.1 | 1.6 |
| −1 1 10 | 2.4424 | 36.77 | 2 | 120.4 | 0.8 | 25.7 | 1.5 |
| 0 1 −23 | 2.4136 | 37.22 | 2 | 168.7 | 1.6 | 45.7 | 4.5 |
| 0 1 23 | 2.4105 | 37.27 | 2 | 170.5 | 1.6 | 45.1 | 4.3 |
| 1 −1 10 | 2.4098 | 37.28 | 2 | 128.6 | 0.9 | 24.7 | 1.3 |
| 1 1 10 | 2.4073 | 37.32 | 2 | 127.6 | 0.9 | 26.8 | 1.5 |
| 1 1 −11 | 2.4070 | 37.33 | 2 | 127.9 | 0.9 | 25.2 | 1.4 |
| −1 1 11 | 2.4066 | 37.34 | 2 | 125.8 | 0.9 | 27.8 | 1.6 |
| 1 −1 11 | 2.3723 | 37.90 | 2 | 183.4 | 1.8 | 36.8 | 2.8 |
| 1 1 11 | 2.3698 | 37.94 | 2 | 183.1 | 1.8 | 36.7 | 2.8 |
| 1 1 −12 | 2.3695 | 37.94 | 2 | 182.3 | 1.7 | 37.1 | 2.9 |
| −1 1 12 | 2.3690 | 37.95 | 2 | 183.0 | 1.8 | 36.6 | 2.8 |
| 0 1 −24 | 2.3351 | 38.52 | 2 | 107.3 | 0.6 | 31.2 | 2.0 |
| 1 −1 12 | 2.3334 | 38.55 | 2 | 115.2 | 0.7 | 30.1 | 1.8 |
| 0 1 24 | 2.3321 | 38.57 | 2 | 108.5 | 0.6 | 29.6 | 1.8 |
| 1 1 12 | 2.3309 | 38.60 | 2 | 116.5 | 0.7 | 27.6 | 1.5 |
| 1 1 −13 | 2.3305 | 38.60 | 2 | 116.0 | 0.7 | 29.7 | 1.8 |
| −1 1 13 | 2.3299 | 38.61 | 2 | 116.1 | 0.7 | 27.6 | 1.5 |
| 1 1 13 | 2.2908 | 39.30 | 2 | 105.1 | 0.5 | 22.7 | 1.0 |
| −1 1 14 | 2.2897 | 39.32 | 2 | 104.3 | 0.5 | 22.8 | 1.0 |
| 0 1 −25 | 2.2608 | 39.84 | 2 | 112.3 | 0.6 | 24.2 | 1.1 |
| 0 1 25 | 2.2580 | 39.89 | 2 | 109.3 | 0.6 | 26.5 | 1.3 |
| 0 1 −26 | 2.1906 | 41.18 | 2 | 102.8 | 0.5 | 24.5 | 1.1 |
| 0 1 26 | 2.1879 | 41.23 | 2 | 100.7 | 0.4 | 25.1 | 1.1 |
| 1 0 34 | 1.5759 | 58.52 | 2 | 150.9 | 0.5 | 36.7 | 1.3 |
| 1 0 −35 | 1.5743 | 58.59 | 2 | 150.8 | 0.4 | 37.6 | 1.4 |
| 1 0 35 | 1.5427 | 59.91 | 2 | 98.3 | 0.2 | 34.5 | 1.1 |
| 1 0 −36 | 1.5411 | 59.98 | 2 | 99.3 | 0.2 | 33.9 | 1.1 |
| 2 0 −1 | 1.5403 | 60.01 | 2 | 162.0 | 0.5 | 33.9 | 1.1 |
| 0 3 −23 | 1.4320 | 65.09 | 2 | 119.0 | 0.2 | 36.0 | 1.1 |

### Limits

As a test, six supercells were drawn from the harmonic phonons' own distribution of displacements, with zero-point motion. This is the rms force that the harmonic constants miss in them, as a share of the whole, at the first of 100, 300 and 600 K where it passes 40%. The test's supercell is smaller than the phonons', and has harmonic constants of its own. A large share need not shift an element's mean frequency much.

| T (K) | All atoms of S5 | Li | Ti | Zr |
| --- | --- | --- | --- | --- |
| 600 | 40% | 44% | 29% | 29% |

Texture, absorption, anomalous scattering and diffuse scattering are left out. For Li in S5 44% of the rms force isn't harmonic at 600 K, so that element's motion is rough from there.

## Local structure and the atoms' vibrations of polymorph S5

The phonons here are calculated in the learned interatomic potential that was used for the structure search.

Total scattering and X-ray absorption fine structure see distances between atoms, blurred by vibration. Neighbours tend to move together, so the blur is less than their separate motions would give. For two atoms joined by the unit vector d, the mean square relative displacement is σ² = d·U₁·d + d·U₂·d − 2⟨(d·u₁)(d·u₂)⟩, where U is an atom's own mean square displacement and the last term is summed over all the phonons with their phases.

### Polymorph S5

The phonons are the learned potential's, from a supercell of 3496 atoms and a mesh of 22×14×2 wave vectors. Distances are those of its static structure, with no thermal expansion.

#### Near contacts

Each row is a set of contacts that symmetry makes equal, in the first shell of its two elements. Two elements are listed if their shortest distance is within 1.25 times the larger of their nearest-neighbour distances. A shell ends at the widest gap in their distances that begins within 1.35 times the shortest. σ² is in Å². The last column is the share of the two atoms' separate motion at 300 K that their moving together removes.

| Pair | Length (Å) | In the primitive cell | σ² at 20 K | σ² at 100 K | σ² at 200 K | σ² at 300 K | σ² at 450 K | σ² at 600 K | Correlation |
| --- | --- | --- | --- | --- | --- | --- | --- | --- | --- |
| Li–Li | 3.041 | 2 | 0.0204 | 0.0228 | 0.0319 | 0.0433 | 0.0619 | 0.0810 | 43% |
| Li–Li | 3.043 | 1 | 0.0207 | 0.0232 | 0.0327 | 0.0445 | 0.0636 | 0.0833 | 43% |
| Li–Li | 3.043 | 2 | 0.0202 | 0.0226 | 0.0314 | 0.0427 | 0.0609 | 0.0798 | 41% |
| Li–Li | 3.044 | 1 | 0.0207 | 0.0233 | 0.0327 | 0.0445 | 0.0637 | 0.0834 | 43% |
| Li–Li | 3.044 | 1 | 0.0202 | 0.0225 | 0.0313 | 0.0425 | 0.0607 | 0.0794 | 41% |
| Li–Li | 3.045 | 1 | 0.0202 | 0.0225 | 0.0313 | 0.0425 | 0.0607 | 0.0794 | 40% |
| Li–Li | 3.046 | 1 | 0.0204 | 0.0229 | 0.0320 | 0.0436 | 0.0623 | 0.0815 | 44% |
| Li–Li | 3.046 | 2 | 0.0204 | 0.0229 | 0.0321 | 0.0437 | 0.0624 | 0.0817 | 45% |
| Li–Li | 3.046 | 1 | 0.0204 | 0.0228 | 0.0319 | 0.0433 | 0.0619 | 0.0810 | 43% |
| Li–Li | 3.047 | 1 | 0.0204 | 0.0229 | 0.0321 | 0.0436 | 0.0624 | 0.0817 | 44% |
| Li–Li | 3.047 | 1 | 0.0204 | 0.0228 | 0.0319 | 0.0434 | 0.0619 | 0.0811 | 43% |
| Li–Li | 3.048 | 1 | 0.0204 | 0.0230 | 0.0322 | 0.0438 | 0.0625 | 0.0819 | 45% |
| Li–Li | 3.048 | 1 | 0.0204 | 0.0230 | 0.0322 | 0.0438 | 0.0626 | 0.0820 | 45% |
| Li–Li | 3.049 | 2 | 0.0198 | 0.0220 | 0.0303 | 0.0410 | 0.0583 | 0.0763 | 39% |
| Li–Li | 3.049 | 1 | 0.0204 | 0.0230 | 0.0322 | 0.0438 | 0.0626 | 0.0820 | 45% |
| Li–Li | 3.049 | 1 | 0.0202 | 0.0227 | 0.0316 | 0.0430 | 0.0613 | 0.0803 | 41% |
| Li–Li | 3.049 | 1 | 0.0204 | 0.0230 | 0.0322 | 0.0438 | 0.0627 | 0.0821 | 45% |
| Li–Li | 3.049 | 1 | 0.0205 | 0.0230 | 0.0323 | 0.0439 | 0.0628 | 0.0822 | 45% |
| Li–Li | 3.049 | 1 | 0.0205 | 0.0230 | 0.0323 | 0.0439 | 0.0628 | 0.0822 | 45% |
| Li–Li | 3.050 | 2 | 0.0208 | 0.0233 | 0.0328 | 0.0447 | 0.0639 | 0.0837 | 43% |
| Li–Li | 3.050 | 1 | 0.0203 | 0.0227 | 0.0317 | 0.0431 | 0.0615 | 0.0805 | 41% |
| Li–Li | 3.050 | 1 | 0.0202 | 0.0227 | 0.0316 | 0.0430 | 0.0614 | 0.0803 | 41% |
| Li–Li | 3.050 | 1 | 0.0205 | 0.0230 | 0.0323 | 0.0440 | 0.0628 | 0.0823 | 45% |
| Li–Li | 3.050 | 1 | 0.0205 | 0.0230 | 0.0323 | 0.0440 | 0.0628 | 0.0823 | 45% |
| Li–Li | 3.051 | 2 | 0.0205 | 0.0231 | 0.0323 | 0.0440 | 0.0629 | 0.0824 | 46% |
| Li–Li | 3.051 | 2 | 0.0198 | 0.0219 | 0.0301 | 0.0407 | 0.0579 | 0.0757 | 38% |
| Li–Li | 3.051 | 1 | 0.0203 | 0.0227 | 0.0317 | 0.0431 | 0.0615 | 0.0806 | 41% |
| Li–Li | 3.051 | 2 | 0.0205 | 0.0231 | 0.0323 | 0.0440 | 0.0629 | 0.0824 | 45% |
| Li–Li | 3.052 | 2 | 0.0205 | 0.0231 | 0.0324 | 0.0441 | 0.0630 | 0.0825 | 46% |
| Li–Li | 3.052 | 1 | 0.0205 | 0.0231 | 0.0324 | 0.0441 | 0.0630 | 0.0825 | 46% |
| Li–Li | 3.052 | 2 | 0.0205 | 0.0231 | 0.0324 | 0.0441 | 0.0630 | 0.0825 | 46% |
| Li–Li | 3.052 | 2 | 0.0205 | 0.0231 | 0.0324 | 0.0441 | 0.0630 | 0.0825 | 46% |
| Li–Li | 3.052 | 2 | 0.0205 | 0.0231 | 0.0324 | 0.0441 | 0.0630 | 0.0825 | 45% |
| Li–Li | 3.052 | 1 | 0.0205 | 0.0231 | 0.0324 | 0.0441 | 0.0630 | 0.0825 | 45% |
| Li–Li | 3.052 | 2 | 0.0205 | 0.0231 | 0.0324 | 0.0441 | 0.0630 | 0.0826 | 46% |
| Li–Li | 3.052 | 1 | 0.0205 | 0.0231 | 0.0324 | 0.0441 | 0.0630 | 0.0826 | 45% |
| Li–Li | 3.052 | 2 | 0.0205 | 0.0231 | 0.0324 | 0.0441 | 0.0630 | 0.0825 | 46% |
| Li–Li | 3.052 | 2 | 0.0205 | 0.0231 | 0.0324 | 0.0441 | 0.0630 | 0.0825 | 46% |
| Li–Li | 3.052 | 1 | 0.0205 | 0.0231 | 0.0324 | 0.0441 | 0.0630 | 0.0825 | 45% |
| Li–Li | 3.052 | 2 | 0.0205 | 0.0231 | 0.0324 | 0.0441 | 0.0631 | 0.0826 | 46% |
| Li–Li | 3.052 | 1 | 0.0205 | 0.0231 | 0.0324 | 0.0441 | 0.0630 | 0.0825 | 46% |
| Li–Li | 3.052 | 1 | 0.0206 | 0.0232 | 0.0326 | 0.0444 | 0.0634 | 0.0831 | 44% |
| Li–Li | 3.053 | 4 | 0.0203 | 0.0227 | 0.0316 | 0.0429 | 0.0613 | 0.0802 | 42% |
| Li–Li | 3.053 | 1 | 0.0205 | 0.0231 | 0.0324 | 0.0441 | 0.0631 | 0.0826 | 45% |
| Li–Li | 3.053 | 2 | 0.0203 | 0.0227 | 0.0316 | 0.0430 | 0.0613 | 0.0803 | 42% |
| Li–Li | 3.053 | 3 | 0.0203 | 0.0227 | 0.0316 | 0.0430 | 0.0613 | 0.0803 | 42% |
| Li–Li | 3.053 | 2 | 0.0194 | 0.0218 | 0.0301 | 0.0407 | 0.0580 | 0.0758 | 37% |
| Li–Li | 3.053 | 4 | 0.0203 | 0.0227 | 0.0316 | 0.0430 | 0.0613 | 0.0803 | 42% |
| Li–Li | 3.053 | 2 | 0.0205 | 0.0231 | 0.0324 | 0.0441 | 0.0630 | 0.0826 | 45% |
| Li–Li | 3.053 | 1 | 0.0205 | 0.0231 | 0.0324 | 0.0441 | 0.0631 | 0.0826 | 45% |
| Li–Li | 3.053 | 1 | 0.0205 | 0.0231 | 0.0324 | 0.0441 | 0.0631 | 0.0826 | 46% |
| Li–Li | 3.053 | 4 | 0.0203 | 0.0227 | 0.0316 | 0.0429 | 0.0613 | 0.0802 | 42% |
| Li–Li | 3.053 | 2 | 0.0205 | 0.0231 | 0.0324 | 0.0441 | 0.0631 | 0.0826 | 45% |
| Li–Li | 3.053 | 1 | 0.0205 | 0.0231 | 0.0324 | 0.0441 | 0.0631 | 0.0826 | 45% |
| Li–Li | 3.053 | 1 | 0.0205 | 0.0231 | 0.0324 | 0.0441 | 0.0631 | 0.0827 | 45% |
| Li–Li | 3.053 | 4 | 0.0203 | 0.0227 | 0.0316 | 0.0429 | 0.0613 | 0.0802 | 42% |
| Li–Li | 3.053 | 1 | 0.0205 | 0.0231 | 0.0324 | 0.0441 | 0.0630 | 0.0826 | 46% |
| Li–Li | 3.053 | 4 | 0.0203 | 0.0227 | 0.0316 | 0.0430 | 0.0613 | 0.0803 | 42% |
| Li–Li | 3.053 | 1 | 0.0206 | 0.0232 | 0.0326 | 0.0444 | 0.0635 | 0.0832 | 44% |
| Li–Li | 3.054 | 2 | 0.0203 | 0.0227 | 0.0316 | 0.0430 | 0.0613 | 0.0803 | 42% |
| Li–Li | 3.054 | 1 | 0.0203 | 0.0227 | 0.0316 | 0.0430 | 0.0613 | 0.0803 | 42% |
| Li–Li | 3.054 | 4 | 0.0203 | 0.0227 | 0.0317 | 0.0430 | 0.0614 | 0.0804 | 42% |
| Li–Li | 3.054 | 4 | 0.0203 | 0.0227 | 0.0316 | 0.0430 | 0.0613 | 0.0803 | 42% |
| Li–Li | 3.054 | 1 | 0.0205 | 0.0231 | 0.0324 | 0.0442 | 0.0631 | 0.0827 | 45% |
| Li–Li | 3.054 | 2 | 0.0203 | 0.0227 | 0.0317 | 0.0430 | 0.0614 | 0.0804 | 42% |
| Li–Li | 3.054 | 1 | 0.0206 | 0.0232 | 0.0326 | 0.0445 | 0.0636 | 0.0833 | 44% |
| Li–Li | 3.055 | 2 | 0.0205 | 0.0231 | 0.0325 | 0.0442 | 0.0632 | 0.0828 | 45% |
| Li–Li | 3.055 | 2 | 0.0203 | 0.0227 | 0.0317 | 0.0430 | 0.0614 | 0.0804 | 42% |
| Li–Li | 3.055 | 2 | 0.0206 | 0.0231 | 0.0325 | 0.0443 | 0.0633 | 0.0829 | 45% |
| Li–Li | 3.055 | 1 | 0.0206 | 0.0232 | 0.0327 | 0.0445 | 0.0637 | 0.0834 | 44% |
| Li–Li | 3.056 | 4 | 0.0203 | 0.0227 | 0.0317 | 0.0431 | 0.0615 | 0.0805 | 41% |
| Li–Li | 3.056 | 3 | 0.0203 | 0.0227 | 0.0317 | 0.0431 | 0.0615 | 0.0806 | 41% |
| Li–Li | 3.057 | 1 | 0.0203 | 0.0228 | 0.0319 | 0.0434 | 0.0620 | 0.0812 | 41% |
| Li–Li | 3.057 | 1 | 0.0206 | 0.0232 | 0.0326 | 0.0444 | 0.0634 | 0.0831 | 44% |
| Li–Li | 3.057 | 1 | 0.0203 | 0.0227 | 0.0317 | 0.0431 | 0.0616 | 0.0806 | 41% |
| Li–Li | 3.058 | 2 | 0.0206 | 0.0232 | 0.0326 | 0.0444 | 0.0634 | 0.0831 | 44% |
| Li–Li | 3.058 | 1 | 0.0203 | 0.0228 | 0.0320 | 0.0435 | 0.0621 | 0.0813 | 41% |
| Li–Li | 3.058 | 1 | 0.0203 | 0.0228 | 0.0320 | 0.0435 | 0.0621 | 0.0813 | 41% |
| Li–Li | 3.058 | 1 | 0.0206 | 0.0232 | 0.0326 | 0.0444 | 0.0635 | 0.0832 | 44% |
| Li–Li | 3.059 | 1 | 0.0204 | 0.0229 | 0.0320 | 0.0435 | 0.0621 | 0.0814 | 41% |
| Li–Li | 3.059 | 3 | 0.0203 | 0.0228 | 0.0318 | 0.0433 | 0.0618 | 0.0809 | 41% |
| Li–Li | 3.059 | 4 | 0.0203 | 0.0228 | 0.0318 | 0.0433 | 0.0618 | 0.0809 | 41% |
| Li–Li | 3.060 | 1 | 0.0203 | 0.0228 | 0.0319 | 0.0433 | 0.0619 | 0.0810 | 41% |
| Li–Li | 3.060 | 2 | 0.0194 | 0.0217 | 0.0300 | 0.0406 | 0.0578 | 0.0755 | 36% |
| Li–Li | 3.061 | 4 | 0.0204 | 0.0229 | 0.0320 | 0.0435 | 0.0621 | 0.0813 | 41% |
| Li–Li | 3.062 | 2 | 0.0204 | 0.0229 | 0.0321 | 0.0437 | 0.0625 | 0.0818 | 41% |
| Li–Li | 3.062 | 4 | 0.0204 | 0.0228 | 0.0318 | 0.0432 | 0.0617 | 0.0808 | 40% |
| Li–Li | 3.062 | 4 | 0.0204 | 0.0228 | 0.0319 | 0.0434 | 0.0620 | 0.0812 | 40% |
| Li–Li | 3.063 | 3 | 0.0204 | 0.0227 | 0.0317 | 0.0431 | 0.0616 | 0.0806 | 40% |
| Li–Li | 3.063 | 2 | 0.0204 | 0.0229 | 0.0322 | 0.0438 | 0.0625 | 0.0819 | 41% |
| Li–Li | 3.064 | 1 | 0.0204 | 0.0228 | 0.0317 | 0.0431 | 0.0616 | 0.0806 | 39% |
| Li–Li | 3.064 | 1 | 0.0204 | 0.0230 | 0.0322 | 0.0439 | 0.0627 | 0.0821 | 41% |
| Li–Li | 3.065 | 2 | 0.0204 | 0.0230 | 0.0323 | 0.0439 | 0.0628 | 0.0822 | 41% |
| Li–Li | 3.065 | 1 | 0.0204 | 0.0230 | 0.0323 | 0.0439 | 0.0628 | 0.0822 | 41% |
| Li–Li | 3.066 | 1 | 0.0205 | 0.0230 | 0.0323 | 0.0440 | 0.0629 | 0.0824 | 41% |
| Li–Li | 3.066 | 2 | 0.0205 | 0.0230 | 0.0323 | 0.0440 | 0.0629 | 0.0823 | 41% |
| Li–Li | 3.066 | 2 | 0.0205 | 0.0230 | 0.0323 | 0.0440 | 0.0629 | 0.0824 | 41% |
| Li–Li | 3.066 | 1 | 0.0205 | 0.0230 | 0.0323 | 0.0440 | 0.0629 | 0.0824 | 41% |
| Li–Li | 3.066 | 2 | 0.0205 | 0.0230 | 0.0323 | 0.0440 | 0.0629 | 0.0823 | 41% |
| Li–Li | 3.066 | 1 | 0.0205 | 0.0231 | 0.0323 | 0.0440 | 0.0629 | 0.0824 | 41% |
| Li–Li | 3.066 | 1 | 0.0205 | 0.0230 | 0.0323 | 0.0440 | 0.0629 | 0.0824 | 41% |
| Li–Li | 3.067 | 1 | 0.0205 | 0.0231 | 0.0324 | 0.0441 | 0.0630 | 0.0825 | 41% |
| Li–Li | 3.067 | 1 | 0.0205 | 0.0231 | 0.0323 | 0.0440 | 0.0630 | 0.0825 | 41% |
| Li–Li | 3.067 | 1 | 0.0205 | 0.0231 | 0.0324 | 0.0441 | 0.0630 | 0.0825 | 41% |
| Li–Li | 3.067 | 1 | 0.0205 | 0.0231 | 0.0324 | 0.0441 | 0.0630 | 0.0825 | 41% |
| Li–Li | 3.079 | 1 | 0.0209 | 0.0237 | 0.0336 | 0.0459 | 0.0657 | 0.0861 | 43% |
| Li–Li | 3.079 | 1 | 0.0209 | 0.0237 | 0.0336 | 0.0459 | 0.0657 | 0.0861 | 43% |
| Li–Li | 3.079 | 1 | 0.0209 | 0.0237 | 0.0336 | 0.0459 | 0.0657 | 0.0861 | 43% |
| Li–Li | 3.079 | 1 | 0.0201 | 0.0224 | 0.0309 | 0.0419 | 0.0598 | 0.0782 | 33% |
| Li–Li | 3.079 | 1 | 0.0207 | 0.0232 | 0.0325 | 0.0442 | 0.0632 | 0.0828 | 43% |
| Li–Li | 3.079 | 1 | 0.0209 | 0.0237 | 0.0336 | 0.0459 | 0.0657 | 0.0861 | 43% |
| Li–Li | 3.079 | 1 | 0.0209 | 0.0237 | 0.0336 | 0.0459 | 0.0657 | 0.0861 | 43% |
| Li–Li | 3.079 | 1 | 0.0209 | 0.0238 | 0.0336 | 0.0460 | 0.0658 | 0.0863 | 43% |
| Li–Li | 3.079 | 1 | 0.0209 | 0.0237 | 0.0335 | 0.0458 | 0.0656 | 0.0859 | 42% |
| Li–Li | 3.079 | 1 | 0.0201 | 0.0224 | 0.0309 | 0.0419 | 0.0597 | 0.0781 | 32% |
| Li–Li | 3.079 | 1 | 0.0209 | 0.0237 | 0.0336 | 0.0459 | 0.0657 | 0.0861 | 43% |
| Li–Li | 3.079 | 1 | 0.0209 | 0.0237 | 0.0336 | 0.0459 | 0.0657 | 0.0861 | 43% |
| Li–Li | 3.079 | 1 | 0.0209 | 0.0237 | 0.0336 | 0.0459 | 0.0657 | 0.0861 | 43% |
| Li–Li | 3.079 | 1 | 0.0209 | 0.0237 | 0.0336 | 0.0459 | 0.0657 | 0.0861 | 43% |
| Li–Li | 3.079 | 1 | 0.0209 | 0.0237 | 0.0336 | 0.0459 | 0.0657 | 0.0861 | 43% |
| Li–Li | 3.079 | 1 | 0.0209 | 0.0237 | 0.0336 | 0.0459 | 0.0657 | 0.0862 | 43% |
| Li–Li | 3.079 | 1 | 0.0209 | 0.0237 | 0.0335 | 0.0458 | 0.0655 | 0.0859 | 42% |
| Li–Li | 3.079 | 1 | 0.0207 | 0.0232 | 0.0326 | 0.0444 | 0.0635 | 0.0832 | 43% |
| Li–Li | 3.079 | 1 | 0.0208 | 0.0235 | 0.0332 | 0.0453 | 0.0648 | 0.0849 | 40% |
| Li–Li | 3.079 | 1 | 0.0210 | 0.0238 | 0.0337 | 0.0461 | 0.0661 | 0.0866 | 43% |
| Li–Li | 3.079 | 1 | 0.0209 | 0.0237 | 0.0336 | 0.0459 | 0.0657 | 0.0861 | 43% |
| Li–Li | 3.079 | 1 | 0.0209 | 0.0237 | 0.0336 | 0.0459 | 0.0657 | 0.0861 | 43% |
| Li–Li | 3.079 | 1 | 0.0209 | 0.0237 | 0.0336 | 0.0459 | 0.0657 | 0.0861 | 43% |
| Li–Li | 3.079 | 1 | 0.0220 | 0.0253 | 0.0364 | 0.0501 | 0.0721 | 0.0946 | 38% |
| Li–Li | 3.079 | 1 | 0.0210 | 0.0238 | 0.0336 | 0.0460 | 0.0658 | 0.0863 | 42% |
| Li–Li | 3.079 | 1 | 0.0209 | 0.0237 | 0.0336 | 0.0459 | 0.0657 | 0.0861 | 43% |
| Li–Li | 3.079 | 1 | 0.0209 | 0.0237 | 0.0336 | 0.0458 | 0.0656 | 0.0860 | 43% |
| Li–Li | 3.079 | 1 | 0.0209 | 0.0237 | 0.0336 | 0.0458 | 0.0656 | 0.0860 | 42% |
| Li–Li | 3.079 | 1 | 0.0209 | 0.0238 | 0.0336 | 0.0460 | 0.0659 | 0.0863 | 43% |
| Li–Li | 3.079 | 1 | 0.0217 | 0.0246 | 0.0352 | 0.0482 | 0.0692 | 0.0908 | 38% |
| Li–Li | 3.079 | 1 | 0.0209 | 0.0237 | 0.0336 | 0.0459 | 0.0657 | 0.0861 | 43% |
| Li–Li | 3.079 | 1 | 0.0209 | 0.0237 | 0.0336 | 0.0459 | 0.0657 | 0.0862 | 43% |
| Li–Li | 3.079 | 1 | 0.0209 | 0.0237 | 0.0335 | 0.0458 | 0.0656 | 0.0860 | 43% |
| Li–Li | 3.079 | 1 | 0.0209 | 0.0237 | 0.0335 | 0.0458 | 0.0655 | 0.0859 | 43% |
| Li–Li | 3.079 | 1 | 0.0209 | 0.0237 | 0.0336 | 0.0459 | 0.0657 | 0.0861 | 43% |
| Li–Li | 3.079 | 1 | 0.0209 | 0.0237 | 0.0335 | 0.0458 | 0.0656 | 0.0859 | 43% |
| Li–Li | 3.079 | 1 | 0.0210 | 0.0238 | 0.0338 | 0.0462 | 0.0661 | 0.0867 | 43% |
| Li–Li | 3.079 | 1 | 0.0208 | 0.0234 | 0.0330 | 0.0451 | 0.0645 | 0.0845 | 40% |
| Li–Li | 3.079 | 1 | 0.0209 | 0.0237 | 0.0336 | 0.0459 | 0.0657 | 0.0862 | 42% |
| Li–Li | 3.079 | 1 | 0.0209 | 0.0237 | 0.0335 | 0.0457 | 0.0655 | 0.0858 | 42% |
| Li–Li | 3.081 | 4 | 0.0196 | 0.0220 | 0.0304 | 0.0412 | 0.0587 | 0.0768 | 29% |
| Li–Li | 3.083 | 4 | 0.0197 | 0.0222 | 0.0309 | 0.0418 | 0.0596 | 0.0780 | 29% |
| Li–Li | 3.112 | 1 | 0.0199 | 0.0227 | 0.0318 | 0.0433 | 0.0618 | 0.0809 | 34% |
| Li–Li | 3.113 | 1 | 0.0200 | 0.0227 | 0.0318 | 0.0433 | 0.0618 | 0.0810 | 34% |
| Li–Li | 3.114 | 2 | 0.0199 | 0.0227 | 0.0319 | 0.0434 | 0.0620 | 0.0812 | 34% |
| Li–Ti | 3.068 | 2 | 0.0114 | 0.0130 | 0.0183 | 0.0250 | 0.0357 | 0.0467 | 38% |
| Li–Zr | 3.126 | 2 | 0.0100 | 0.0111 | 0.0150 | 0.0201 | 0.0285 | 0.0372 | 42% |
| Li–Zr | 3.129 | 2 | 0.0102 | 0.0113 | 0.0154 | 0.0207 | 0.0294 | 0.0384 | 43% |
| Li–Zr | 3.194 | 2 | 0.0107 | 0.0124 | 0.0175 | 0.0239 | 0.0342 | 0.0448 | 41% |
| Li–Zr | 3.227 | 2 | 0.0107 | 0.0120 | 0.0167 | 0.0227 | 0.0324 | 0.0424 | 42% |
| Li–Zr | 3.228 | 2 | 0.0109 | 0.0123 | 0.0172 | 0.0233 | 0.0333 | 0.0436 | 43% |
| Ti–Ti | 3.041 | 2 | 0.0039 | 0.0050 | 0.0079 | 0.0112 | 0.0163 | 0.0215 | 46% |
| Ti–Ti | 3.079 | 1 | 0.0044 | 0.0061 | 0.0101 | 0.0144 | 0.0212 | 0.0280 | 32% |
| Ti–Ti | 3.079 | 1 | 0.0045 | 0.0060 | 0.0097 | 0.0139 | 0.0204 | 0.0270 | 30% |
| Zr–Ti | 2.939 | 2 | 0.0030 | 0.0036 | 0.0056 | 0.0079 | 0.0115 | 0.0152 | 69% |
| Zr–Ti | 2.963 | 2 | 0.0030 | 0.0037 | 0.0057 | 0.0081 | 0.0118 | 0.0156 | 68% |
| Zr–Ti | 3.030 | 4 | 0.0035 | 0.0048 | 0.0078 | 0.0112 | 0.0165 | 0.0218 | 47% |
| Zr–Ti | 3.037 | 4 | 0.0031 | 0.0040 | 0.0063 | 0.0089 | 0.0130 | 0.0172 | 50% |
| Zr–Ti | 3.139 | 2 | 0.0037 | 0.0054 | 0.0091 | 0.0131 | 0.0193 | 0.0255 | 52% |
| Zr–Zr | 3.071 | 4 | 0.0027 | 0.0038 | 0.0064 | 0.0092 | 0.0135 | 0.0180 | 52% |
| Zr–Zr | 3.079 | 1 | 0.0024 | 0.0032 | 0.0053 | 0.0076 | 0.0111 | 0.0147 | 52% |
| Zr–Zr | 3.079 | 1 | 0.0025 | 0.0036 | 0.0059 | 0.0086 | 0.0126 | 0.0167 | 50% |
| Zr–Zr | 3.079 | 1 | 0.0027 | 0.0037 | 0.0062 | 0.0090 | 0.0132 | 0.0175 | 45% |
| Zr–Zr | 3.079 | 1 | 0.0029 | 0.0042 | 0.0071 | 0.0104 | 0.0153 | 0.0203 | 44% |
| Zr–Zr | 3.161 | 2 | 0.0026 | 0.0037 | 0.0063 | 0.0091 | 0.0134 | 0.0177 | 57% |
| Zr–Zr | 3.245 | 2 | 0.0029 | 0.0043 | 0.0074 | 0.0108 | 0.0159 | 0.0211 | 59% |

Where a shell is narrow, a measurement sees its thermal σ² and the static variance of its lengths added together. By kind, and split at any gap of over 0.2 Å, these are:

| Pair | Contacts in the primitive cell | Mean length (Å) | Static variance (Å²) | Thermal σ² at 20 K (Å²) | At 300 K | Range of lengths (Å) | Range of σ² at 300 K |
| --- | --- | --- | --- | --- | --- | --- | --- |
| Li–Li | 234 | 3.061 | 0.0002 | 0.0204 | 0.0438 | 3.041 to 3.114 | 0.0406 to 0.0501 |
| Li–Ti | 2 | 3.068 | 0.0000 | 0.0114 | 0.0250 | 3.068 to 3.068 | 0.0250 to 0.0250 |
| Li–Zr | 10 | 3.181 | 0.0020 | 0.0105 | 0.0221 | 3.126 to 3.228 | 0.0201 to 0.0239 |
| Ti–Ti | 4 | 3.060 | 0.0004 | 0.0042 | 0.0127 | 3.041 to 3.079 | 0.0112 to 0.0144 |
| Zr–Ti | 14 | 3.025 | 0.0035 | 0.0033 | 0.0099 | 2.939 to 3.139 | 0.0079 to 0.0131 |
| Zr–Zr | 12 | 3.118 | 0.0042 | 0.0027 | 0.0093 | 3.071 to 3.245 | 0.0076 to 0.0108 |

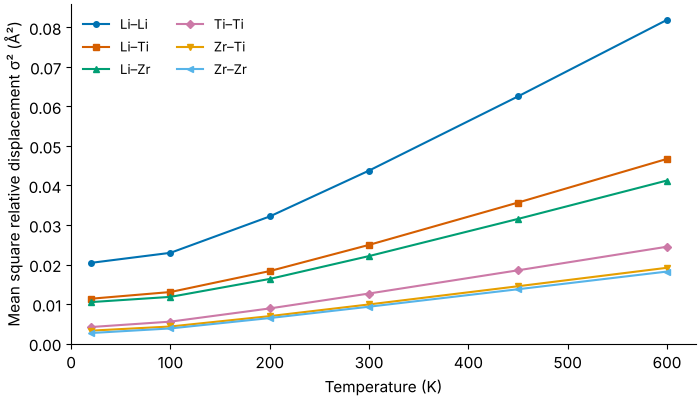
The mean σ² of each kind of near contact in S5. A stiff bond has a small value that rises slowly.

#### Pair distribution

Every pair within 13.5 Å adds a Gaussian of variance σ² at its distance. With ρᵢⱼ(r) the pairs of two elements per Å and per atom, each counted from both of its atoms, ρ the atoms per Å³ and w an element's weight, G(r) = Σ wᵢ·wⱼ·ρᵢⱼ(r)/(⟨w⟩²·r) − 4πr·ρ. Here ρ = 1/20.378. For X-rays w is taken as the atomic number, and for neutrons it is the natural element's scattering length in pymatgen's table. That length is negative for Li and Ti, whose pairs with the other elements give negative peaks. At 300 K, in 1/Å²:

| r (Å) | X-rays | neutrons |
| --- | --- | --- |
| 1.20 | −0.74 | −0.74 |
| 1.30 | −0.80 | −0.80 |
| 1.40 | −0.86 | −0.86 |
| 1.50 | −0.93 | −0.93 |
| 1.60 | −0.99 | −0.99 |
| 1.70 | −1.05 | −1.05 |
| 1.80 | −1.11 | −1.11 |
| 1.90 | −1.17 | −1.17 |
| 2.00 | −1.23 | −1.23 |
| 2.10 | −1.29 | −1.29 |
| 2.20 | −1.36 | −1.35 |
| 2.30 | −1.42 | −1.39 |
| 2.40 | −1.47 | −1.34 |
| 2.50 | −1.50 | −0.98 |
| 2.60 | −1.48 | 0.11 |
| 2.70 | −1.19 | 2.43 |
| 2.80 | 1.15 | 5.07 |
| 2.90 | 10.85 | 7.12 |
| 3.00 | 26.71 | 16.10 |
| 3.10 | 30.11 | 25.51 |
| 3.20 | 16.78 | 19.23 |
| 3.30 | 5.12 | 8.60 |
| 3.40 | −0.13 | 2.07 |
| 3.50 | −1.78 | −0.73 |
| 3.60 | −2.14 | −1.67 |
| 3.70 | −2.24 | −1.86 |
| 3.80 | −2.20 | −1.57 |
| 3.90 | −1.85 | −0.66 |
| 4.00 | −0.92 | 1.01 |
| 4.10 | 0.34 | 2.83 |
| 4.20 | 1.79 | 4.07 |
| 4.30 | 3.76 | 5.00 |
| 4.40 | 4.64 | 4.88 |
| 4.50 | 2.50 | 2.66 |
| 4.60 | −0.53 | 0.33 |
| 4.70 | −1.93 | −0.13 |
| 4.80 | −1.38 | 1.68 |
| 4.90 | 1.08 | 5.99 |
| 5.00 | 4.07 | 10.77 |
| 5.10 | 7.20 | 12.59 |
| 5.20 | 12.33 | 10.00 |
| 5.30 | 16.28 | 5.63 |
| 5.40 | 13.05 | 3.65 |
| 5.50 | 5.61 | 3.29 |
| 5.60 | 1.83 | 3.17 |
| 5.70 | 4.56 | 4.53 |
| 5.80 | 10.84 | 8.65 |
| 5.90 | 12.85 | 12.04 |
| 6.00 | 9.09 | 11.62 |
| 6.10 | 5.74 | 9.40 |
| 6.20 | 2.93 | 5.55 |
| 6.30 | −0.59 | 1.19 |
| 6.40 | −2.70 | −0.95 |
| 6.50 | −3.14 | −1.08 |
| 6.60 | −2.39 | 0.02 |
| 6.70 | −0.17 | 2.14 |
| 6.80 | 2.90 | 4.43 |
| 6.90 | 4.13 | 5.16 |
| 7.00 | 2.55 | 3.80 |
| 7.10 | 1.65 | 1.98 |
| 7.20 | 3.79 | 1.46 |
| 7.30 | 6.58 | 3.45 |
| 7.40 | 6.74 | 6.02 |
| 7.50 | 5.03 | 5.78 |
| 7.60 | 5.25 | 5.61 |
| 7.70 | 6.99 | 8.86 |
| 7.80 | 8.29 | 13.64 |
| 7.90 | 10.21 | 16.38 |
| 8.00 | 12.54 | 14.90 |

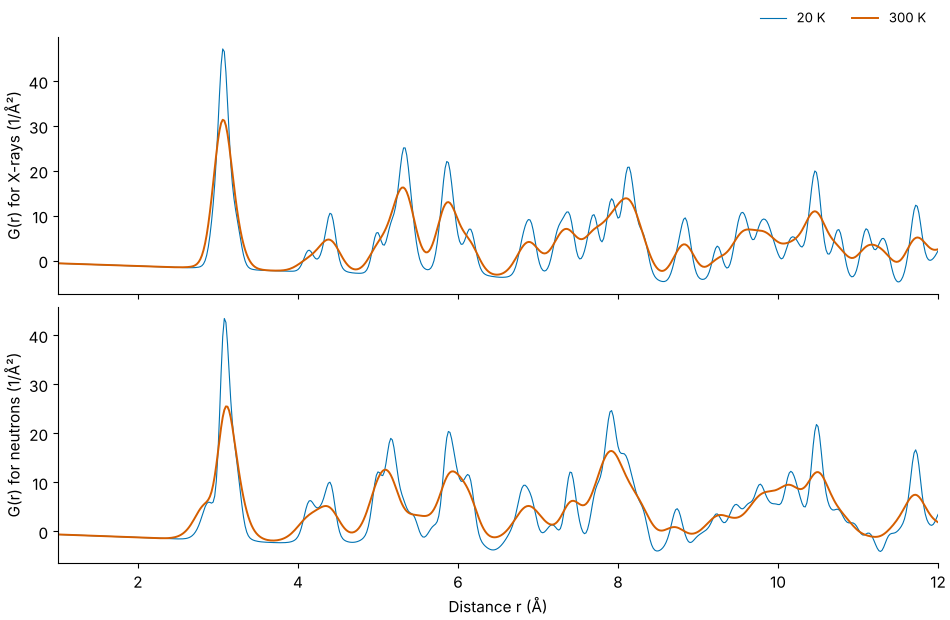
The reduced pair distribution function of S5 at 20 and 300 K, weighted for X-rays and for neutrons. The peaks' widths come from harmonic vibration alone, with no instrument's blur.

#### Kinetic energies and isotopes

An atom's kinetic energy K is half of its share of every mode's energy, and its mean force constant is its mass times its mean square angular frequency. K exceeds the classical 3kT/2 by an amount that, when hot, goes as the force constant over the mass, so among one element's sites the stiffest draws the heavy isotopes most. Modes too soft to count elsewhere are given their classical energy here. For a nominal isotope one unit heavier than the element's mean mass m, whether or not it has one, ln β = (K/kT − 3/2)/(m + 1), to first order in the mass. For the first site below at 300 K that is (42.703/25.852 − 1.5)/(6.94 + 1) = 19.12×10⁻³. Between two phases at equilibrium the difference of their 1000 ln β is the vibrational part of the fractionation, per thousand. In the heaviest elements the nucleus's size matters more.

| Element | Atoms | Nearest neighbour (Å) | K at 20 K (meV) | K at 300 K | K at 600 K | Force constant (N/m) | 1000 ln β at 300 K | At 600 K |
| --- | --- | --- | --- | --- | --- | --- | --- | --- |
| Li | 1 | 3.052 | 20.664 | 42.703 | 79.558 | 22 | 19.12 | 4.88 |
| Li | 1 | 3.051 | 20.669 | 42.705 | 79.558 | 22 | 19.13 | 4.88 |
| Li | 1 | 3.052 | 20.664 | 42.703 | 79.557 | 22 | 19.12 | 4.88 |
| Li | 1 | 3.049 | 22.066 | 43.130 | 79.777 | 25 | 21.20 | 5.41 |
| Li | 1 | 3.050 | 20.270 | 42.557 | 79.482 | 21 | 18.41 | 4.69 |
| Li | 1 | 3.052 | 20.664 | 42.703 | 79.557 | 22 | 19.12 | 4.88 |
| Li | 1 | 3.052 | 20.666 | 42.704 | 79.558 | 22 | 19.13 | 4.88 |
| Li | 1 | 3.055 | 20.664 | 42.702 | 79.557 | 22 | 19.12 | 4.87 |
| Li | 1 | 3.046 | 20.679 | 42.710 | 79.561 | 22 | 19.15 | 4.88 |
| Li | 1 | 3.051 | 22.176 | 43.167 | 79.796 | 25 | 21.38 | 5.46 |
| Li | 1 | 3.052 | 20.663 | 42.703 | 79.557 | 22 | 19.12 | 4.87 |
| Li | 1 | 3.052 | 20.665 | 42.703 | 79.558 | 22 | 19.12 | 4.88 |
| Li | 1 | 3.052 | 20.665 | 42.703 | 79.558 | 22 | 19.12 | 4.88 |
| Li | 1 | 3.053 | 20.665 | 42.704 | 79.558 | 22 | 19.12 | 4.88 |
| Li | 1 | 3.053 | 20.664 | 42.703 | 79.557 | 22 | 19.12 | 4.88 |
| Li | 1 | 3.053 | 20.663 | 42.703 | 79.557 | 22 | 19.12 | 4.87 |
| Li | 1 | 3.041 | 20.708 | 42.721 | 79.567 | 22 | 19.21 | 4.90 |
| Li | 1 | 3.043 | 20.299 | 42.569 | 79.488 | 21 | 18.47 | 4.71 |
| Li | 1 | 3.044 | 20.681 | 42.700 | 79.556 | 22 | 19.11 | 4.87 |
| Li | 1 | 3.049 | 20.645 | 42.697 | 79.554 | 22 | 19.09 | 4.87 |
| Li | 1 | 3.052 | 20.665 | 42.703 | 79.558 | 22 | 19.12 | 4.88 |
| Li | 1 | 3.052 | 20.665 | 42.704 | 79.558 | 22 | 19.12 | 4.88 |
| Li | 1 | 3.052 | 20.663 | 42.703 | 79.557 | 22 | 19.12 | 4.87 |
| Li | 1 | 3.079 | 23.642 | 43.743 | 80.095 | 28 | 24.19 | 6.18 |
| Li | 1 | 3.043 | 20.603 | 42.688 | 79.550 | 22 | 19.05 | 4.86 |
| Li | 1 | 3.052 | 20.664 | 42.703 | 79.557 | 22 | 19.12 | 4.88 |
| Li | 1 | 3.051 | 20.669 | 42.705 | 79.558 | 22 | 19.13 | 4.88 |
| Li | 1 | 3.046 | 20.677 | 42.709 | 79.560 | 22 | 19.15 | 4.88 |
| Li | 1 | 3.055 | 20.658 | 42.700 | 79.556 | 22 | 19.11 | 4.87 |
| Li | 1 | 3.068 | 23.493 | 43.674 | 80.058 | 28 | 23.85 | 6.10 |
| Li | 1 | 3.052 | 20.664 | 42.703 | 79.557 | 22 | 19.12 | 4.87 |
| Li | 1 | 3.052 | 20.663 | 42.703 | 79.557 | 22 | 19.12 | 4.87 |
| Li | 1 | 3.049 | 20.672 | 42.707 | 79.559 | 22 | 19.14 | 4.88 |
| Li | 1 | 3.048 | 20.675 | 42.708 | 79.560 | 22 | 19.15 | 4.88 |
| Li | 1 | 3.049 | 20.675 | 42.708 | 79.560 | 22 | 19.14 | 4.88 |
| Li | 1 | 3.048 | 20.676 | 42.709 | 79.560 | 22 | 19.15 | 4.88 |
| Li | 1 | 3.050 | 20.656 | 42.701 | 79.556 | 22 | 19.11 | 4.87 |
| Li | 1 | 3.041 | 20.674 | 42.702 | 79.557 | 22 | 19.12 | 4.87 |
| Li | 1 | 3.044 | 20.582 | 42.680 | 79.545 | 22 | 19.01 | 4.85 |
| Li | 1 | 3.046 | 20.698 | 42.717 | 79.564 | 22 | 19.19 | 4.89 |
| Ti | 1 | 2.963 | 15.902 | 41.074 | 78.717 | 88 | 1.82 | 0.46 |
| Ti | 1 | 2.939 | 16.081 | 41.128 | 78.744 | 90 | 1.86 | 0.47 |
| Zr | 1 | 2.963 | 12.815 | 40.359 | 78.353 | 116 | 0.66 | 0.17 |
| Zr | 1 | 3.071 | 12.185 | 40.206 | 78.276 | 104 | 0.60 | 0.15 |
| Zr | 1 | 2.939 | 11.324 | 40.055 | 78.200 | 93 | 0.54 | 0.14 |
| Zr | 1 | 3.071 | 11.141 | 39.981 | 78.162 | 88 | 0.50 | 0.13 |

### Limits

As a test, six supercells were drawn from the harmonic phonons' own distribution of displacements, with zero-point motion. This is the rms force that the harmonic constants miss in them, as a share of the whole, at the first of 100, 300 and 600 K where it passes 40%. The test's supercell is smaller than the phonons', and has harmonic constants of its own. A large share need not shift an element's mean frequency much.

| T (K) | All atoms of S5 | Li | Ti | Zr |
| --- | --- | --- | --- | --- |
| 600 | 40% | 44% | 29% | 29% |

The motion is harmonic, so the peaks are symmetric. These values have no error bar of their own. For Li in S5 44% of the rms force isn't harmonic at 600 K, so that element's motion is rough from there.

## Optical properties of Li20Zr2Ti in polymorph S5

It is one ordered structure, in space group P1.

#### Set-up

The cell has 46 atoms, and these vectors in Å, which fix the axes x, y and z and all fractional coordinates: a₁ = (3.0596, 0.0011, -0.0026); a₂ = (0.0005, 5.0115, 0.0043); a₃ = (-1.4104, 0.0439, 62.5221). The ground state is that of r²SCAN+rVV10 in VASP, at 600 eV on an 11×7×1 mesh, with 192 valence electrons.

```
       N       E                     dE             d eps       ncg     rms          rms(c)
DAV:   1    -0.525297938933E+03   -0.52530E+03   -0.42027E+02 19155   0.404E+01    0.826E+01
DAV:   2    -0.562632094332E+03   -0.37334E+02   -0.37501E+03 20880   0.243E+02    0.526E+01
DAV:   3    -0.323272123250E+03    0.23936E+03   -0.19325E+02 18255   0.257E+01    0.318E+01
DAV:   4    -0.295494880972E+03    0.27777E+02   -0.11074E+02 19245   0.227E+01    0.200E+01
DAV:   5    -0.288696121106E+03    0.67988E+01   -0.52778E+01 19620   0.141E+01    0.102E+01
DAV:   6    -0.289590235961E+03   -0.89411E+00   -0.16421E+01 20040   0.910E+00    0.888E+00
DAV:   7    -0.292548784843E+03   -0.29585E+01   -0.21692E+01 19140   0.193E+01    0.132E+01
DAV:   8    -0.290240960190E+03    0.23078E+01   -0.21784E+00 18360   0.438E+00    0.102E+01
DAV:   9    -0.288374296749E+03    0.18667E+01   -0.48345E+00 19575   0.814E+00    0.348E+00
DAV:  10    -0.288396563911E+03   -0.22267E-01   -0.11354E+00 19995   0.395E+00    0.226E+00
DAV:  11    -0.288356751652E+03    0.39812E-01   -0.28316E-01 19845   0.228E+00    0.125E+00
DAV:  12    -0.288349097959E+03    0.76537E-02   -0.12499E-01 17910   0.745E-01    0.836E-01
DAV:  13    -0.288342156422E+03    0.69415E-02   -0.10938E-01 19155   0.904E-01    0.457E-01
DAV:  14    -0.288339271804E+03    0.28846E-02   -0.20965E-02 19035   0.510E-01    0.445E-01
DAV:  15    -0.288336083357E+03    0.31884E-02   -0.12648E-02 19035   0.433E-01    0.133E-01
DAV:  16    -0.288336116775E+03   -0.33419E-04   -0.31833E-03 18720   0.241E-01    0.173E-01
DAV:  17    -0.288335748716E+03    0.36806E-03   -0.10010E-03 18015   0.133E-01    0.587E-02
DAV:  18    -0.288335748435E+03    0.28096E-06   -0.29813E-04 17550   0.719E-02    0.123E-02
DAV:  19    -0.288335759865E+03   -0.11430E-04   -0.20376E-05 12210   0.199E-02
   1 F= -.28833576E+03 E0= -.28827689E+03  d E =-.117739E+00
```

Its density was then held while many empty bands were found on other meshes. ε₂ is the sum of the squared dipoles of all the vertical transitions at each energy, broadened by Gaussians of 0.2 eV, and ε₁ follows from it by the Kramers–Kronig relation. This treats electrons and holes as independent, so it has no excitons, no local fields and no transitions that need a phonon. These are the optical run's main settings.

```
ENCUT = 600
NBANDS = 365
ISMEAR = 0
SIGMA = 0.2
METAGGA = R2SCAN
LUSE_VDW = True
BPARAM = 11.95
CPARAM = 0.0093
ICHARG = 11
LOPTICS = True
OMEGAMAX = 120
NEDOS = 12001
CSHIFT = 0.01
```

#### Convergence

Bands cross the Fermi level, so there is no gap, and the free electrons screen light with a plasma energy ωp, which their velocities at the Fermi level set. The run has no spin. Magnetic order or a larger cell, which it doesn't allow, could open a gap. A run is complete up to its top band's lowest level, measured from the Fermi level, and VASP rounds the number of bands up to suit its processors.

On the 7×5×2 mesh VASP gives this tensor of ωp², in eV²:

```
 plasma frequency squared (from intraband transitions)
      14.672       0.009      -0.018
       0.009      15.135      -0.012
      -0.018      -0.012       2.925
```

On the 8×5×2 mesh VASP gives this tensor of ωp², in eV²:

```
 plasma frequency squared (from intraband transitions)
      19.603       0.039      -0.059
       0.039      24.034       0.028
      -0.059       0.028       3.356
```

On the 9×5×2 mesh VASP gives this tensor of ωp², in eV²:

```
 plasma frequency squared (from intraband transitions)
      23.282      -0.023      -0.165
      -0.023      24.529       0.071
      -0.165       0.071       3.625
```

| Mesh | Distinct points | Bands | Complete to (eV) | ωp² along x (eV²) | Along y | Along z |
| --- | --- | --- | --- | --- | --- | --- |
| 7×5×2 | 36 | 420 | 22.59 | 14.67 | 15.13 | 2.92 |
| 8×5×2 | 42 | 420 | 22.64 | 19.60 | 24.03 | 3.36 |
| 9×5×2 | 46 | 420 | 22.59 | 23.28 | 24.53 | 3.62 |

A metal's sums are rough, so the meshes are averaged. The free electrons add −ωp² / (ω (ω + iγ)) to the tensor, with an assumed damping γ of 0.1 eV. VASP's mean ωp² is 14.573 eV², whose root is 3.82 eV.

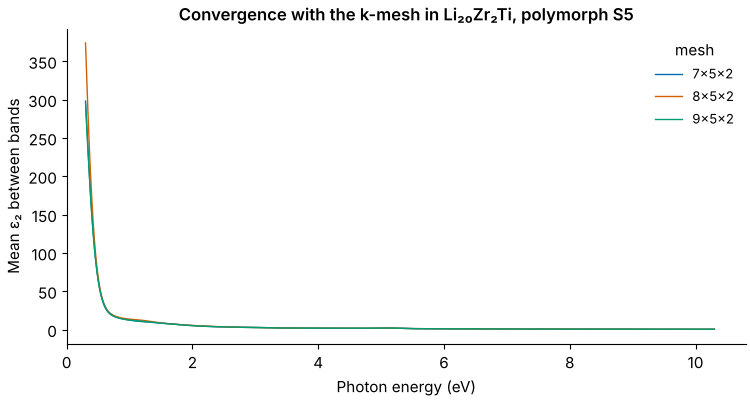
The mean ε₂ of transitions between bands on each k-mesh, as calculated, with no shift and no further smoothing.

#### The spectrum

 These are rows of VASP's imaginary part, every 0.1 eV and then every 0.5, on the 9×5×2 mesh, which has only the transitions between bands.

```
  frequency dependent IMAGINARY DIELECTRIC FUNCTION (independent particle, no local field effects) density-density
     E(ev)      X         Y         Z
    0.100000   82.482616  344.003975  592.878514
    0.200000  105.772305  403.605717  753.828270
    0.300000   84.513921  263.529050  537.596059
    0.400000   57.574609  126.881836  261.502196
    0.500000   38.494216   57.218554   99.263231
    0.600000   26.290869   29.822506   38.215254
    0.700000   19.424567   19.366166   20.987409
    0.800000   16.152585   14.916515   16.038745
    0.900000   14.461214   12.446883   14.006367
    1.000000   13.271415   10.786173   13.064919
    1.100000   12.430111    9.729690   12.531191
    1.200000   11.932298    8.966348   11.777236
    1.300000   11.518027    8.207724   10.555951
    1.400000   10.971383    7.498593    9.095759
    1.500000   10.319733    6.929154    7.791860
    1.600000    9.635715    6.393194    6.826170
    1.700000    8.931455    5.814814    6.088214
    1.800000    8.157318    5.286766    5.413436
    1.900000    7.318538    4.893642    4.788677
    2.000000    6.547773    4.569368    4.265306
    2.100000    5.900911    4.211526    3.856056
    2.200000    5.297434    3.836059    3.589018
    2.300000    4.706875    3.514854    3.483470
    2.400000    4.206171    3.268051    3.470642
    2.500000    3.852836    3.054255    3.417084
    2.600000    3.615096    2.842879    3.242304
    2.700000    3.435222    2.693803    2.993994
    2.800000    3.309679    2.693002    2.767616
    2.900000    3.243148    2.784637    2.583241
    3.000000    3.164850    2.764819    2.394685
    3.100000    3.010852    2.520120    2.192636
    3.200000    2.808801    2.177616    2.038896
    3.300000    2.598859    1.928118    1.988589
    3.400000    2.383519    1.824811    2.017169
    3.500000    2.183157    1.812579    2.049346
    3.600000    2.037545    1.821194    2.015505
    3.700000    1.940641    1.822830    1.894911
    3.800000    1.857832    1.841338    1.749800
    3.900000    1.789624    1.860149    1.680025
    4.000000    1.746427    1.813166    1.719363
    4.100000    1.712796    1.704877    1.807755
    4.200000    1.681472    1.613983    1.873933
    4.300000    1.673857    1.581569    1.890332
    4.400000    1.699529    1.581508    1.851035
    4.500000    1.716937    1.587989    1.766590
    4.600000    1.679997    1.642869    1.662642
    4.700000    1.607019    1.840689    1.555107
    4.800000    1.539088    2.200340    1.451347
    4.900000    1.482745    2.609473    1.366889
    5.000000    1.444179    2.961818    1.313737
    5.100000    1.440361    3.166893    1.284574
    5.200000    1.451735    3.022433    1.265060
    5.300000    1.432198    2.452998    1.243620
    5.400000    1.363717    1.754261    1.215130
    5.500000    1.272044    1.259406    1.187126
    5.600000    1.193544    1.018284    1.164590
    5.700000    1.140591    0.928482    1.136200
    5.800000    1.102106    0.908867    1.094179
    5.900000    1.067227    0.909125    1.040812
    6.000000    1.032583    0.892139    0.974479
    6.100000    0.986015    0.842669    0.909947
    6.200000    0.918437    0.771406    0.873639
    6.300000    0.846270    0.699619    0.867916
    6.400000    0.791938    0.642878    0.874294
    6.500000    0.765761    0.607200    0.869430
    6.600000    0.769992    0.588533    0.835854
    6.700000    0.794335    0.578181    0.782932
    6.800000    0.822232    0.573720    0.745209
    6.900000    0.846827    0.580161    0.738085
    7.000000    0.858517    0.597713    0.737873
    7.100000    0.833114    0.615167    0.717433
    7.200000    0.767824    0.620985    0.677271
    7.300000    0.698524    0.608676    0.637464
    7.400000    0.653373    0.579726    0.617110
    7.500000    0.626628    0.547779    0.617000
    7.600000    0.605281    0.525454    0.621669
    7.700000    0.586917    0.513338    0.625296
    7.800000    0.571970    0.506318    0.633531
    7.900000    0.558463    0.498356    0.639851
    8.000000    0.543660    0.484573    0.629006
    8.100000    0.527891    0.467521    0.606162
    8.200000    0.515989    0.453142    0.591833
    8.300000    0.510797    0.445181    0.590743
    8.400000    0.512754    0.447580    0.590536
    8.500000    0.521335    0.463502    0.581098
    8.600000    0.531107    0.493079    0.562358
    8.700000    0.534388    0.532240    0.537768
    8.800000    0.526082    0.572325    0.510398
    8.900000    0.505861    0.606606    0.484846
    9.000000    0.477411    0.630433    0.465147
    9.100000    0.444819    0.624645    0.451902
    9.200000    0.413679    0.567658    0.440627
    9.300000    0.391627    0.480893    0.425701
    9.400000    0.377542    0.412767    0.412438
    9.500000    0.362338    0.380784    0.412452
    9.600000    0.343891    0.371942    0.426192
    9.700000    0.329917    0.371191    0.443571
    9.800000    0.327927    0.368731    0.454701
    9.900000    0.334880    0.360023    0.457183
   10.000000    0.340688    0.347027    0.457342
   10.100000    0.342764    0.335480    0.463034
   10.200000    0.347439    0.331180    0.475275
   10.300000    0.359801    0.337443    0.484996
   10.500000    0.393941    0.353511    0.470131
   11.000000    0.338783    0.360131    0.519983
   11.500000    0.333589    0.333746    0.440150
   12.000000    0.325688    0.330535    0.433576
   12.500000    0.309803    0.261190    0.392271
   13.000000    0.274336    0.311527    0.317859
   13.500000    0.226282    0.301826    0.254827
   14.000000    0.206951    0.217606    0.232660
   14.500000    0.173325    0.172209    0.213902
   15.000000    0.159857    0.163235    0.190873
   15.500000    0.139804    0.140720    0.156477
   16.000000    0.142970    0.131263    0.133260
   16.500000    0.120729    0.127237    0.119397
   17.000000    0.108765    0.140861    0.115878
   17.500000    0.106643    0.097699    0.088269
   18.000000    0.097642    0.075714    0.082510
   18.500000    0.083315    0.069983    0.094477
   19.000000    0.067063    0.062804    0.063807
   19.500000    0.059576    0.059389    0.050499
   20.000000    0.043865    0.043665    0.045856
   20.500000    0.038299    0.036183    0.042168
   21.000000    0.039695    0.038468    0.039875
   21.500000    0.035192    0.039912    0.039606
   22.000000    0.031347    0.033722    0.035453
   22.500000    0.028322    0.028735    0.033979
```

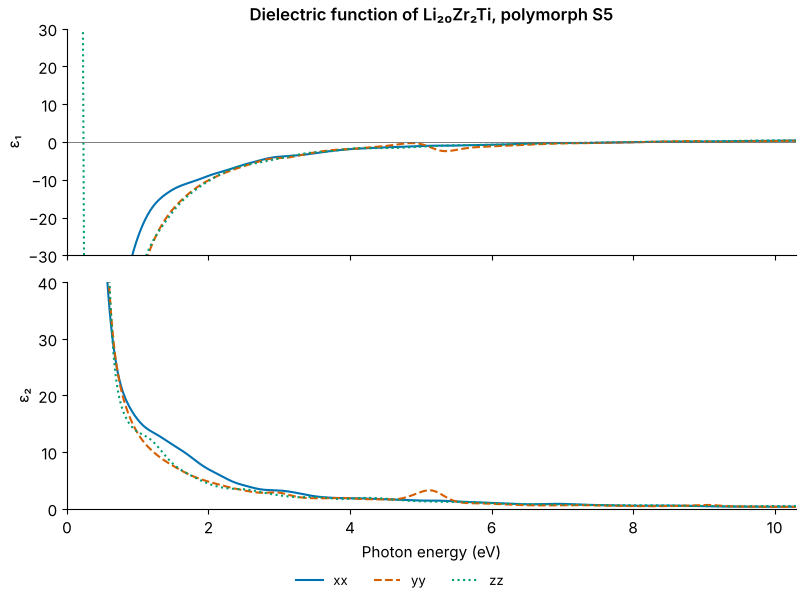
The real (top) and imaginary (bottom) diagonal parts of the dielectric tensor from independent transitions in r²SCAN+rVV10, with the free electrons' term. It is drawn from 0.1 eV, with the scales cut.

The table gives the tensor that results, in the axes above, each value as a mean over 0.02 eV. The complex index is n + ik = √ε, the absorption coefficient is α = 4πk/λ, and the reflectance face on is |(√ε − 1)/(√ε + 1)|². In the table n, k and α are those of the mean of the tensor's diagonal, and R is the mean over its three principal polarisations.

| Energy (eV) | ε₁ xx | ε₁ yy | ε₁ zz | ε₂ xx | ε₂ yy | ε₂ zz | n | k | α (1/µm) | R (%) |
| --- | --- | --- | --- | --- | --- | --- | --- | --- | --- | --- |
| 0.2 | -335.39 | -342.91 | 140.69 | 427.61 | 653.62 | 783.44 | 15.292 | 20.323 | 41.20 | 91.7 |
| 0.3 | -237.05 | -323.29 | -199.67 | 210.44 | 351.67 | 550.69 | 9.896 | 18.742 | 56.99 | 92.1 |
| 0.4 | -164.55 | -255.85 | -275.51 | 103.18 | 161.48 | 269.37 | 5.497 | 16.192 | 65.65 | 92.9 |
| 0.5 | -111.42 | -176.28 | -212.32 | 56.46 | 72.75 | 103.39 | 2.928 | 13.238 | 67.09 | 93.7 |
| 0.6 | -77.52 | -119.54 | -138.00 | 35.45 | 38.61 | 40.38 | 1.780 | 10.717 | 65.17 | 93.8 |
| 0.7 | -55.47 | -84.55 | -90.59 | 25.24 | 25.38 | 22.38 | 1.371 | 8.874 | 62.96 | 93.0 |
| 0.8 | -41.04 | -63.05 | -63.95 | 20.30 | 19.34 | 17.02 | 1.245 | 7.587 | 61.52 | 91.5 |
| 0.9 | -31.68 | -49.16 | -47.98 | 17.60 | 15.79 | 14.70 | 1.203 | 6.662 | 60.77 | 89.7 |
| 1.0 | -25.34 | -39.52 | -37.67 | 15.74 | 13.31 | 13.57 | 1.191 | 5.966 | 60.47 | 87.6 |
| 1.1 | -20.76 | -32.48 | -31.02 | 14.43 | 11.56 | 12.91 | 1.193 | 5.432 | 60.56 | 85.5 |
| 1.2 | -17.50 | -27.27 | -26.71 | 13.58 | 10.27 | 12.03 | 1.190 | 5.024 | 61.11 | 83.6 |
| 1.3 | -15.31 | -23.30 | -23.59 | 12.87 | 9.21 | 10.71 | 1.163 | 4.700 | 61.92 | 82.1 |
| 1.4 | -13.77 | -20.19 | -20.89 | 12.06 | 8.34 | 9.21 | 1.117 | 4.419 | 62.71 | 81.0 |
| 1.5 | -12.56 | -17.73 | -18.39 | 11.25 | 7.57 | 7.91 | 1.069 | 4.168 | 63.36 | 80.0 |
| 1.6 | -11.65 | -15.72 | -16.19 | 10.46 | 6.85 | 6.96 | 1.025 | 3.946 | 64.00 | 79.1 |
| 1.7 | -10.97 | -14.01 | -14.40 | 9.61 | 6.19 | 6.23 | 0.978 | 3.753 | 64.66 | 78.3 |
| 1.8 | -10.36 | -12.51 | -12.90 | 8.67 | 5.63 | 5.56 | 0.926 | 3.575 | 65.22 | 77.7 |
| 1.9 | -9.67 | -11.23 | -11.57 | 7.74 | 5.17 | 4.94 | 0.874 | 3.404 | 65.55 | 77.0 |
| 2.0 | -8.95 | -10.15 | -10.35 | 6.97 | 4.79 | 4.42 | 0.832 | 3.242 | 65.72 | 76.2 |
| 2.1 | -8.34 | -9.23 | -9.25 | 6.32 | 4.43 | 4.01 | 0.795 | 3.094 | 65.85 | 75.4 |
| 2.2 | -7.81 | -8.42 | -8.24 | 5.66 | 4.09 | 3.72 | 0.759 | 2.955 | 65.90 | 74.6 |
| 2.3 | -7.22 | -7.68 | -7.36 | 5.02 | 3.77 | 3.56 | 0.729 | 2.820 | 65.74 | 73.5 |
| 2.4 | -6.58 | -7.01 | -6.67 | 4.51 | 3.49 | 3.50 | 0.711 | 2.694 | 65.53 | 72.2 |
| 2.5 | -6.01 | -6.40 | -6.19 | 4.13 | 3.24 | 3.45 | 0.698 | 2.585 | 65.51 | 70.9 |
| 2.6 | -5.51 | -5.82 | -5.84 | 3.80 | 3.01 | 3.30 | 0.678 | 2.486 | 65.52 | 69.9 |
| 2.7 | -5.00 | -5.24 | -5.50 | 3.50 | 2.85 | 3.05 | 0.657 | 2.383 | 65.22 | 68.9 |
| 2.8 | -4.51 | -4.72 | -5.12 | 3.33 | 2.82 | 2.78 | 0.653 | 2.282 | 64.76 | 67.1 |
| 2.9 | -4.13 | -4.40 | -4.72 | 3.27 | 2.88 | 2.56 | 0.660 | 2.202 | 64.73 | 65.4 |
| 3.0 | -3.90 | -4.28 | -4.34 | 3.22 | 2.83 | 2.37 | 0.655 | 2.145 | 65.23 | 64.5 |
| 3.1 | -3.76 | -4.16 | -3.97 | 3.10 | 2.57 | 2.20 | 0.628 | 2.087 | 65.59 | 64.4 |
| 3.2 | -3.62 | -3.88 | -3.59 | 2.90 | 2.24 | 2.08 | 0.597 | 2.013 | 65.30 | 64.1 |
| 3.3 | -3.46 | -3.49 | -3.22 | 2.67 | 2.01 | 2.03 | 0.578 | 1.930 | 64.56 | 63.0 |
| 3.4 | -3.26 | -3.10 | -2.94 | 2.42 | 1.90 | 2.04 | 0.573 | 1.851 | 63.79 | 61.3 |
| 3.5 | -3.00 | -2.77 | -2.76 | 2.21 | 1.85 | 2.07 | 0.573 | 1.781 | 63.17 | 59.4 |
| 3.6 | -2.73 | -2.49 | -2.65 | 2.06 | 1.84 | 2.02 | 0.574 | 1.717 | 62.66 | 57.7 |
| 3.7 | -2.47 | -2.25 | -2.51 | 1.96 | 1.86 | 1.89 | 0.574 | 1.655 | 62.07 | 56.0 |
| 3.8 | -2.25 | -2.07 | -2.28 | 1.90 | 1.89 | 1.75 | 0.580 | 1.593 | 61.37 | 53.9 |
| 3.9 | -2.06 | -1.97 | -2.01 | 1.86 | 1.90 | 1.71 | 0.594 | 1.538 | 60.79 | 51.6 |
| 4.0 | -1.90 | -1.87 | -1.80 | 1.85 | 1.84 | 1.77 | 0.610 | 1.493 | 60.52 | 49.4 |
| 4.1 | -1.78 | -1.73 | -1.69 | 1.83 | 1.75 | 1.86 | 0.623 | 1.456 | 60.51 | 47.6 |
| 4.2 | -1.69 | -1.55 | -1.65 | 1.81 | 1.69 | 1.91 | 0.632 | 1.425 | 60.64 | 46.1 |
| 4.3 | -1.60 | -1.39 | -1.64 | 1.76 | 1.68 | 1.91 | 0.637 | 1.396 | 60.86 | 44.9 |
| 4.4 | -1.51 | -1.24 | -1.65 | 1.71 | 1.65 | 1.86 | 0.637 | 1.368 | 61.02 | 43.9 |
| 4.5 | -1.42 | -1.07 | -1.65 | 1.68 | 1.62 | 1.78 | 0.634 | 1.335 | 60.90 | 42.9 |
| 4.6 | -1.36 | -0.84 | -1.62 | 1.64 | 1.63 | 1.66 | 0.635 | 1.294 | 60.35 | 41.4 |
| 4.7 | -1.30 | -0.57 | -1.55 | 1.59 | 1.76 | 1.53 | 0.651 | 1.250 | 59.56 | 39.5 |
| 4.8 | -1.24 | -0.35 | -1.45 | 1.54 | 2.05 | 1.43 | 0.686 | 1.218 | 59.25 | 38.0 |
| 4.9 | -1.17 | -0.31 | -1.33 | 1.49 | 2.47 | 1.36 | 0.731 | 1.213 | 60.25 | 37.5 |
| 5.0 | -1.09 | -0.55 | -1.23 | 1.44 | 2.95 | 1.32 | 0.766 | 1.243 | 62.97 | 37.9 |
| 5.1 | -1.02 | -1.13 | -1.15 | 1.43 | 3.24 | 1.28 | 0.765 | 1.298 | 67.09 | 39.0 |
| 5.2 | -0.98 | -1.88 | -1.07 | 1.44 | 3.09 | 1.25 | 0.713 | 1.348 | 71.06 | 40.9 |
| 5.3 | -0.98 | -2.37 | -1.00 | 1.41 | 2.47 | 1.22 | 0.627 | 1.357 | 72.89 | 43.3 |
| 5.4 | -0.97 | -2.39 | -0.93 | 1.35 | 1.76 | 1.20 | 0.546 | 1.315 | 71.99 | 45.3 |
| 5.5 | -0.94 | -2.10 | -0.88 | 1.28 | 1.27 | 1.19 | 0.500 | 1.248 | 69.56 | 46.1 |
| 5.6 | -0.89 | -1.77 | -0.84 | 1.22 | 1.05 | 1.18 | 0.486 | 1.186 | 67.30 | 45.6 |
| 5.7 | -0.85 | -1.52 | -0.83 | 1.18 | 0.98 | 1.16 | 0.485 | 1.141 | 65.91 | 44.5 |
| 5.8 | -0.81 | -1.36 | -0.82 | 1.13 | 0.96 | 1.12 | 0.482 | 1.109 | 65.18 | 43.7 |
| 5.9 | -0.78 | -1.26 | -0.80 | 1.08 | 0.93 | 1.05 | 0.473 | 1.081 | 64.65 | 43.3 |
| 6.0 | -0.75 | -1.19 | -0.76 | 1.03 | 0.88 | 0.98 | 0.459 | 1.052 | 63.98 | 43.2 |
| 6.1 | -0.71 | -1.11 | -0.69 | 0.97 | 0.81 | 0.92 | 0.443 | 1.017 | 62.89 | 43.1 |
| 6.2 | -0.66 | -1.02 | -0.62 | 0.90 | 0.75 | 0.88 | 0.431 | 0.976 | 61.33 | 42.6 |
| 6.3 | -0.59 | -0.92 | -0.55 | 0.84 | 0.69 | 0.86 | 0.427 | 0.933 | 59.58 | 41.4 |
| 6.4 | -0.51 | -0.83 | -0.50 | 0.80 | 0.65 | 0.85 | 0.430 | 0.893 | 57.95 | 39.8 |
| 6.5 | -0.43 | -0.74 | -0.46 | 0.79 | 0.62 | 0.83 | 0.436 | 0.858 | 56.49 | 38.1 |
| 6.6 | -0.36 | -0.65 | -0.43 | 0.79 | 0.60 | 0.81 | 0.444 | 0.823 | 55.07 | 36.3 |
| 6.7 | -0.30 | -0.57 | -0.39 | 0.81 | 0.59 | 0.78 | 0.458 | 0.792 | 53.78 | 34.2 |
| 6.8 | -0.27 | -0.49 | -0.33 | 0.84 | 0.59 | 0.77 | 0.476 | 0.769 | 53.01 | 32.1 |
| 6.9 | -0.28 | -0.43 | -0.29 | 0.86 | 0.60 | 0.77 | 0.491 | 0.758 | 53.00 | 30.5 |
| 7.0 | -0.30 | -0.38 | -0.28 | 0.86 | 0.61 | 0.77 | 0.495 | 0.752 | 53.35 | 29.8 |
| 7.1 | -0.32 | -0.34 | -0.28 | 0.82 | 0.62 | 0.74 | 0.490 | 0.742 | 53.42 | 29.6 |
| 7.2 | -0.31 | -0.31 | -0.26 | 0.76 | 0.63 | 0.70 | 0.481 | 0.725 | 52.89 | 29.3 |
| 7.3 | -0.28 | -0.30 | -0.21 | 0.71 | 0.62 | 0.67 | 0.476 | 0.702 | 51.93 | 28.8 |
| 7.4 | -0.25 | -0.29 | -0.17 | 0.68 | 0.60 | 0.65 | 0.474 | 0.678 | 50.82 | 28.0 |
| 7.5 | -0.22 | -0.26 | -0.13 | 0.65 | 0.58 | 0.64 | 0.475 | 0.654 | 49.72 | 27.2 |
| 7.6 | -0.19 | -0.23 | -0.09 | 0.62 | 0.55 | 0.63 | 0.476 | 0.631 | 48.59 | 26.3 |
| 7.7 | -0.15 | -0.20 | -0.06 | 0.59 | 0.53 | 0.63 | 0.479 | 0.607 | 47.35 | 25.3 |
| 7.8 | -0.12 | -0.16 | -0.04 | 0.57 | 0.50 | 0.62 | 0.484 | 0.583 | 46.08 | 24.1 |
| 7.9 | -0.08 | -0.12 | -0.02 | 0.55 | 0.49 | 0.62 | 0.492 | 0.561 | 44.89 | 22.9 |
| 8.0 | -0.04 | -0.08 | 0.00 | 0.53 | 0.47 | 0.61 | 0.500 | 0.539 | 43.71 | 21.6 |
| 8.1 | 0.00 | -0.04 | 0.02 | 0.53 | 0.46 | 0.60 | 0.511 | 0.517 | 42.48 | 20.1 |
| 8.2 | 0.03 | 0.01 | 0.04 | 0.53 | 0.45 | 0.59 | 0.527 | 0.500 | 41.53 | 18.5 |
| 8.3 | 0.06 | 0.05 | 0.06 | 0.54 | 0.45 | 0.59 | 0.542 | 0.489 | 41.12 | 17.2 |
| 8.4 | 0.07 | 0.09 | 0.06 | 0.55 | 0.46 | 0.59 | 0.554 | 0.483 | 41.09 | 16.3 |
| 8.5 | 0.07 | 0.13 | 0.06 | 0.55 | 0.48 | 0.57 | 0.560 | 0.477 | 41.07 | 15.8 |
| 8.6 | 0.06 | 0.17 | 0.07 | 0.54 | 0.50 | 0.55 | 0.565 | 0.468 | 40.81 | 15.3 |
| 8.7 | 0.07 | 0.19 | 0.09 | 0.52 | 0.53 | 0.52 | 0.571 | 0.458 | 40.40 | 14.9 |
| 8.8 | 0.07 | 0.21 | 0.11 | 0.50 | 0.57 | 0.50 | 0.579 | 0.451 | 40.25 | 14.4 |
| 8.9 | 0.09 | 0.20 | 0.13 | 0.47 | 0.63 | 0.48 | 0.585 | 0.451 | 40.67 | 14.1 |
| 9.0 | 0.10 | 0.14 | 0.15 | 0.45 | 0.67 | 0.47 | 0.582 | 0.454 | 41.40 | 14.3 |
| 9.1 | 0.12 | 0.06 | 0.17 | 0.43 | 0.65 | 0.45 | 0.566 | 0.450 | 41.49 | 14.7 |
| 9.2 | 0.15 | 0.00 | 0.20 | 0.41 | 0.58 | 0.43 | 0.548 | 0.429 | 40.04 | 15.0 |
| 9.3 | 0.18 | 0.00 | 0.24 | 0.39 | 0.48 | 0.41 | 0.542 | 0.395 | 37.21 | 14.6 |
| 9.4 | 0.20 | 0.05 | 0.28 | 0.38 | 0.41 | 0.40 | 0.553 | 0.361 | 34.37 | 13.4 |
| 9.5 | 0.23 | 0.10 | 0.32 | 0.37 | 0.39 | 0.41 | 0.575 | 0.339 | 32.64 | 11.9 |
| 9.6 | 0.25 | 0.14 | 0.36 | 0.37 | 0.37 | 0.43 | 0.595 | 0.328 | 31.94 | 10.8 |
| 9.7 | 0.27 | 0.17 | 0.37 | 0.36 | 0.36 | 0.46 | 0.610 | 0.323 | 31.71 | 10.0 |
| 9.8 | 0.29 | 0.19 | 0.37 | 0.36 | 0.35 | 0.47 | 0.621 | 0.317 | 31.49 | 9.4 |
| 9.9 | 0.31 | 0.22 | 0.37 | 0.36 | 0.35 | 0.47 | 0.630 | 0.310 | 31.15 | 8.8 |
| 10.0 | 0.33 | 0.24 | 0.38 | 0.36 | 0.34 | 0.47 | 0.640 | 0.304 | 30.83 | 8.2 |
| 10.1 | 0.34 | 0.26 | 0.39 | 0.35 | 0.34 | 0.48 | 0.650 | 0.299 | 30.59 | 7.8 |
| 10.2 | 0.36 | 0.29 | 0.40 | 0.35 | 0.33 | 0.48 | 0.659 | 0.294 | 30.39 | 7.3 |
| 10.5 | 0.40 | 0.35 | 0.40 | 0.37 | 0.35 | 0.47 | 0.683 | 0.290 | 30.82 | 6.4 |
| 11.0 | 0.42 | 0.41 | 0.43 | 0.36 | 0.36 | 0.50 | 0.709 | 0.288 | 32.07 | 5.6 |
| 11.5 | 0.46 | 0.41 | 0.41 | 0.34 | 0.34 | 0.46 | 0.706 | 0.269 | 31.36 | 5.3 |
| 12.0 | 0.47 | 0.42 | 0.41 | 0.33 | 0.33 | 0.44 | 0.708 | 0.260 | 31.67 | 5.2 |
| 12.5 | 0.47 | 0.47 | 0.40 | 0.31 | 0.27 | 0.39 | 0.705 | 0.229 | 29.00 | 4.7 |
| 13.0 | 0.49 | 0.55 | 0.42 | 0.26 | 0.30 | 0.31 | 0.726 | 0.200 | 26.36 | 3.9 |
| 13.5 | 0.52 | 0.46 | 0.47 | 0.23 | 0.31 | 0.25 | 0.719 | 0.184 | 25.15 | 3.8 |
| 14.0 | 0.56 | 0.49 | 0.50 | 0.21 | 0.21 | 0.24 | 0.733 | 0.150 | 21.29 | 3.1 |
| 14.5 | 0.57 | 0.54 | 0.52 | 0.19 | 0.18 | 0.22 | 0.747 | 0.130 | 19.17 | 2.7 |
| 15.0 | 0.60 | 0.57 | 0.54 | 0.15 | 0.16 | 0.18 | 0.763 | 0.108 | 16.36 | 2.2 |
| 15.5 | 0.63 | 0.60 | 0.57 | 0.14 | 0.14 | 0.16 | 0.781 | 0.095 | 14.86 | 1.8 |
| 16.0 | 0.65 | 0.63 | 0.60 | 0.14 | 0.13 | 0.13 | 0.797 | 0.084 | 13.65 | 1.5 |
| 16.5 | 0.67 | 0.66 | 0.63 | 0.12 | 0.13 | 0.12 | 0.811 | 0.077 | 12.85 | 1.3 |
| 17.0 | 0.69 | 0.67 | 0.65 | 0.11 | 0.14 | 0.11 | 0.822 | 0.071 | 12.27 | 1.1 |
| 17.5 | 0.71 | 0.66 | 0.68 | 0.11 | 0.09 | 0.09 | 0.829 | 0.060 | 10.56 | 1.0 |
| 18.0 | 0.72 | 0.70 | 0.71 | 0.10 | 0.08 | 0.08 | 0.843 | 0.051 | 9.32 | 0.8 |
| 18.5 | 0.73 | 0.72 | 0.72 | 0.08 | 0.07 | 0.09 | 0.851 | 0.046 | 8.67 | 0.7 |
| 19.0 | 0.75 | 0.74 | 0.73 | 0.07 | 0.07 | 0.07 | 0.862 | 0.039 | 7.59 | 0.6 |
| 19.5 | 0.76 | 0.75 | 0.75 | 0.06 | 0.06 | 0.05 | 0.869 | 0.032 | 6.38 | 0.5 |
| 20.0 | 0.78 | 0.77 | 0.78 | 0.04 | 0.04 | 0.05 | 0.881 | 0.025 | 5.08 | 0.4 |
| 20.5 | 0.81 | 0.80 | 0.79 | 0.04 | 0.04 | 0.04 | 0.894 | 0.022 | 4.58 | 0.3 |
| 21.0 | 0.82 | 0.82 | 0.81 | 0.04 | 0.04 | 0.04 | 0.904 | 0.022 | 4.59 | 0.3 |
| 21.5 | 0.84 | 0.83 | 0.82 | 0.04 | 0.04 | 0.04 | 0.911 | 0.021 | 4.64 | 0.2 |
| 22.0 | 0.85 | 0.84 | 0.84 | 0.03 | 0.03 | 0.04 | 0.918 | 0.018 | 4.08 | 0.2 |
| 22.5 | 0.86 | 0.85 | 0.85 | 0.03 | 0.03 | 0.03 | 0.926 | 0.017 | 3.77 | 0.2 |

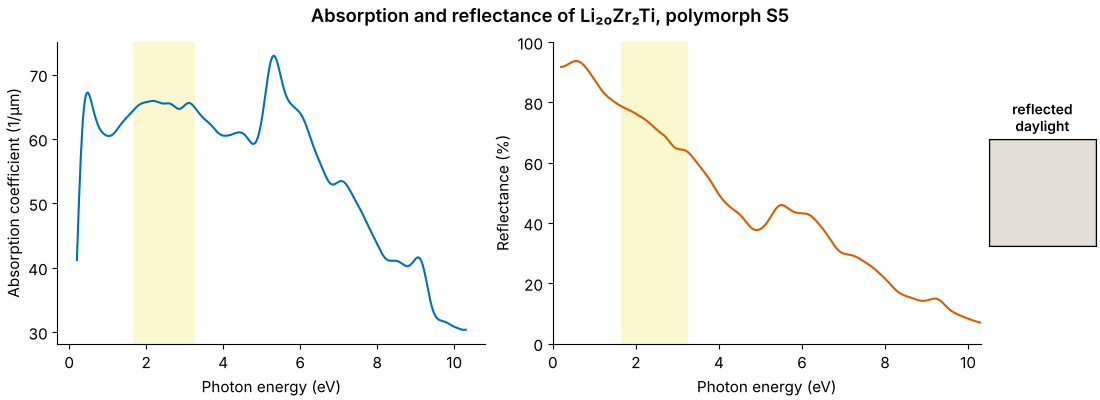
The absorption coefficient of the mean permittivity (left), and the reflectance face on as a mean over polarisations, smoothed by 0.05 eV (middle). Yellow marks the visible range. The square is the colour of reflected daylight.

Reflected daylight has the CIELAB coordinates L* 89, a* 0, b* 5, which is light grey.

#### Energy loss and films

A fast electron loses energy in proportion to −Im(1/ε), which peaks at a plasmon, where ε₁ passes through zero. A peak at which ε₁ stays far from zero comes from transitions between bands, and the main plasmon can lie above the range shown. Local fields, which are left out, move such peaks.

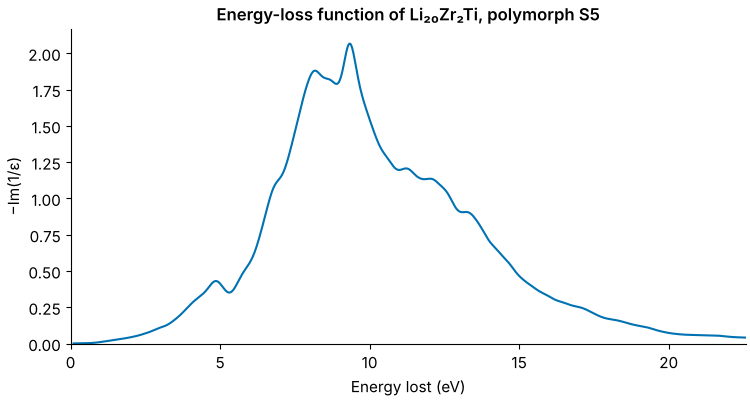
The loss function of the mean permittivity, as fast electrons would see it at small angles, smoothed by 0.1 eV.

| Peak (eV) | −Im(1/ε) | ε₁ there | ε₂ there |
| --- | --- | --- | --- |
| 9.34 | 2.07 | 0.15 | 0.41 |

A free-standing film of thickness d passes the share |(1 − r²) e^(iδ) / (1 − r² e^(2iδ))|² of the light, with r = (√ε − 1)/(√ε + 1) and δ = 2π √ε d/λ. The table gives it in %, for the mean permittivity.

| Wavelength (nm) | 5 nm | 20 nm | 50 nm |
| --- | --- | --- | --- |
| 193 | 87.2 | 50.1 | 10.8 |
| 248 | 78.5 | 37.0 | 6.6 |
| 355 | 81.9 | 39.4 | 7.1 |
| 405 | 79.3 | 34.5 | 5.5 |
| 486 | 77.4 | 31.1 | 4.7 |
| 589 | 74.0 | 26.2 | 3.6 |
| 656 | 71.7 | 23.7 | 3.2 |
| 1064 | 64.5 | 16.9 | 2.2 |
| 1550 | 56.8 | 10.6 | 1.2 |
| 2500 | 29.1 | 3.2 | 0.3 |

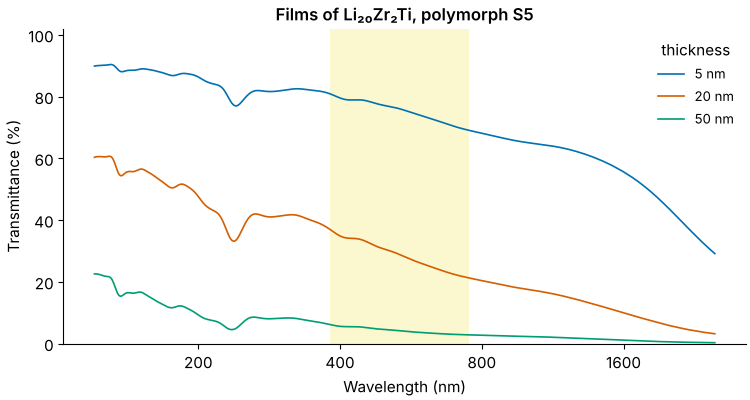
The transmittance of free-standing films of fine grains. Yellow marks the visible range.

#### Error bars

Each value was found again on each mesh alone. Its error bar is their standard deviation. The meshes are close to each other, and all have the same count along a₂ and a₃, so that covers only part of the sampling's error, and not the smearing, the functional or the assumed damping.

|  | Value | 7×5×2 | 8×5×2 | 9×5×2 | ± |
| --- | --- | --- | --- | --- | --- |
| Plasma edge along x, where ε₁ first rises through zero (eV) | 8.10 | 7.69 | 9.14 | 8.13 | 0.74 |
| Plasma edge along y, where ε₁ first rises through zero (eV) | 8.19 | 4.78 | 8.33 | 8.28 | 2.04 |
| Plasma energy of the free electrons, as a root mean square (eV) | 3.82 | 3.30 | 3.96 | 4.14 | 0.44 |
| Least principal plasma energy (eV) | 1.82 | 1.71 | 1.83 | 1.90 | 0.10 |
| Greatest principal plasma energy (eV) | 4.61 | 3.89 | 4.90 | 4.95 | 0.60 |
| Reflectance at 193 nm (%) | 39.4 | 34.1 | 43.7 | 40.0 | 4.8 |
| Reflectance at 450 nm (%) | 68.0 | 63.1 | 71.8 | 67.9 | 4.4 |
| Reflectance at 589 nm (%) | 75.4 | 71.3 | 77.8 | 75.9 | 3.4 |
| Reflectance at 1550 nm (%) | 91.5 | 89.0 | 92.9 | 91.6 | 2.0 |

#### Limits

The filling is smeared by 0.2 eV, which lowers the plasma energy of a band not much wider than that. The error bars don't cover it.

Along an axis with only two k-points symmetry can cancel the velocity, so VASP's plasma energy along it is probably too low, and a value near zero isn't a result.

The plasma energy isn't converged with the k-mesh, and so neither is the infrared.

n, k, α, the loss function and the films use the plain mean of ε, which is rough wherever ε₁ has unlike signs along the axes.


